# Simulated properties of Cd5Bi6PbO18F6, polymorph F1 (part 1 of 4)

The nominal charges in Cd5Bi6PbO18F6 are Cd +2, Bi +5, Pb +2, O -2 and F -1. A structure search gave the polymorphs and their orderings their names. “The learned potential” is the interatomic potential of that search. PET-MAD and PET-OMat are open learned potentials, and are named wherever they're used. These logs supplement a report on the compound, whose other calculations supply the inputs that aren't derived here.

F1-1, one ordering of polymorph F1, as relaxed in r²SCAN+rVV10 with no U, in fractional coordinates:
P1; a 5.611, b 7.993, c 12.469, α 93.0, β 101.3, γ 92.8
Cd 0.617 0.767 0.790
Cd 0.506 0.964 0.534
Cd 0.986 0.741 0.370
Cd 0.791 0.783 0.086
Cd 0.352 0.940 0.227
Bi 0.191 0.493 0.934
Bi 0.613 0.237 0.782
Bi 0.095 0.500 0.648
Bi 0.000 0.163 0.438
Bi 0.064 0.923 0.662
Bi 0.714 0.206 0.089
Pb 0.146 0.018 0.956
O 0.763 0.012 0.720
O 0.936 0.395 0.783
O 0.832 0.186 0.935
O 0.237 0.131 0.606
O 0.230 0.972 0.382
O 0.310 0.962 0.812
O 0.369 0.550 0.803
O 0.225 0.360 0.254
O 0.857 0.929 0.491
O 0.475 0.617 0.422
O 0.023 0.040 0.116
O 0.374 0.413 0.205
O 0.867 0.695 0.671
O 0.496 0.973 0.067
O 0.942 0.785 0.929
O 0.308 0.760 0.614
O 0.354 0.252 0.955
O 0.486 0.497 0.477
F 0.650 0.757 0.245
F 0.107 0.695 0.205
F 0.737 0.243 0.555
F 0.966 0.504 0.435
F 0.604 0.541 0.021
F 0.684 0.123 0.287
Cd has 5 or 6 O/F at 2.11–2.51 Å (uncounted ones from 2.50); Bi has 3 to 6 O/F at 2.08–2.45 Å; Pb has 6 O at 2.11–2.25 Å; O–O contacts of 1.21 Å.
By those neighbours, the Cd polyhedra share corners and edges with one another and form sheets; the Bi polyhedra share corners and edges with one another and form sheets; no two Pb share an anion. All the bonds between cations and anions together form isolated groups and a three-dimensional network.

A calculation below may use another cell or other axes, or relax the structure again.

## Charges and bonding of Cd5Bi6PbO18F6 in polymorph F1

Values are weighted means over 2 orderings of this polymorph, ordering F1-1 (P1) (60%) and ordering F1-6 (P1) (40%), which together stand for 100% of its weight at 300 K. Each one's share includes the orderings that it stands for, which have no DFT of their own. Their spin orders differ, so the means and the spread mix the effect of that with the effect of the atoms' order.

Bader's analysis divides space at the surfaces across which the electron density has no gradient, so that each nucleus has a basin. The basins were found in the density of all electrons, rebuilt from the projector-augmented waves, with the weights of Yu and Trinkle in critic2. The smooth valence density was then added up in them, since a grid can't resolve the cusps at the nuclei.

### Ordering F1-1 (P1)

The cell has 36 atoms, and these vectors in Å, which fix the axes x, y and z and all fractional coordinates: a₁ = (5.6112, -0.0062, -0.0021); a₂ = (-0.3876, 7.9831, -0.0452); a₃ = (-2.4313, -0.7056, 12.2091). The density is that of r²SCAN+rVV10 in VASP at 600 eV, on a 3×2×2 mesh of k-points, and is tabulated on a grid of 90×120×180 points. No Hubbard U is added. The spins are in the lowest collinear order that was found for a cell of 36 atoms, with opposed sublattices.

```
       N       E                     dE             d eps       ncg     rms          rms(c)
DAV:   1     0.733210517172E+04    0.73321E+04   -0.16201E+05  7992   0.285E+03
DAV:   2     0.143453135635E+04   -0.58976E+04   -0.56033E+04  7376   0.113E+03
DAV:   3    -0.354022130900E+03   -0.17886E+04   -0.16770E+04  8808   0.619E+02
DAV:   4    -0.763789281983E+03   -0.40977E+03   -0.39175E+03 11320   0.327E+02
DAV:   5    -0.797559144813E+03   -0.33770E+02   -0.32870E+02 11704   0.113E+02
DAV:   6    -0.799337670959E+03   -0.17785E+01   -0.17533E+01 11680   0.229E+01    0.479E+01
DAV:   7    -0.678493909542E+03    0.12084E+03   -0.26362E+01  9312   0.698E+01    0.406E+01
DAV:   8    -0.671775958384E+03    0.67180E+01   -0.79738E+01 12120   0.521E+01    0.317E+01
DAV:   9    -0.672389968728E+03   -0.61401E+00   -0.11199E+01  9720   0.216E+01    0.225E+01
DAV:  10    -0.673912537532E+03   -0.15226E+01   -0.50721E+00 11128   0.173E+01    0.129E+01
DAV:  11    -0.672788534853E+03    0.11240E+01   -0.24742E+00 10712   0.147E+01    0.347E+00
DAV:  12    -0.672726280472E+03    0.62254E-01   -0.12911E+00 11968   0.652E+00    0.105E+00
DAV:  13    -0.672727165989E+03   -0.88552E-03   -0.95235E-02 10544   0.171E+00    0.841E-01
DAV:  14    -0.672726876730E+03    0.28926E-03   -0.13554E-02 10864   0.878E-01    0.268E-01
DAV:  15    -0.672728862665E+03   -0.19859E-02   -0.48933E-03 11216   0.411E-01    0.175E-01
DAV:  16    -0.672729046586E+03   -0.18392E-03   -0.20899E-03 11008   0.384E-01    0.124E-01
DAV:  17    -0.672729173589E+03   -0.12700E-03   -0.51419E-04  9568   0.184E-01    0.552E-02
DAV:  18    -0.672729182213E+03   -0.86248E-05   -0.12254E-04  9248   0.656E-02    0.363E-02
DAV:  19    -0.672729172422E+03    0.97909E-05   -0.71947E-05  7296   0.931E-02
   1 F= -.67272917E+03 E0= -.67272917E+03  d E =-.472585E-19  mag=    -0.0000
```

This is critic2's table, with the atoms in order of atomic number. Volumes are in bohr³, each of 0.14818 Å³. The last column has the valence electrons in each basin, and the columns cp, ncp and mult, which label the sites, aren't used. Nor are Pop and Lap, the sums of the whole density and its Laplacian, which the cusps spoil.

```
* Integrated atomic properties
# Integrable properties 1 to 4
# Id   cp   ncp   Name  Z   mult     Volume            Pop             Lap          electrons
  1    1    1      O    8   --   8.52615073E+01  9.13114620E+00 -4.19799539E-01  7.17895411E+00
  2    2    2      O    8   --   9.95866847E+01  9.22171389E+00 -5.13317756E-02  7.23246173E+00
  3    3    3      O    8   --   9.01413390E+01  9.17698104E+00  1.31547823E-01  7.19964015E+00
  4    4    4      O    8   --   9.27736357E+01  9.18713008E+00 -1.04842772E+00  7.17481504E+00
  5    5    5      O    8   --   9.55551831E+01  9.18671870E+00 -1.59182593E+00  7.20920856E+00
  6    6    6      O    8   --   9.43713062E+01  9.12398132E+00 -5.85944344E-01  7.13227849E+00
  7    7    7      O    8   --   9.60655695E+01  9.20414417E+00 -3.22725557E-01  7.20704392E+00
  8    8    8      O    8   --   9.91071711E+01  8.04043982E+00 -6.57102370E-01  6.04040394E+00
  9    9    9      O    8   --   8.41621201E+01  9.12359484E+00  1.29102926E+00  7.16061714E+00
  10   10   10     O    8   --   8.62547056E+01  8.11253608E+00 -1.18839845E-01  6.04333072E+00
  11   11   11     O    8   --   9.33849383E+01  9.23186919E+00  6.84216180E+00  7.18457268E+00
  12   12   12     O    8   --   9.92858574E+01  7.98820217E+00  6.94456947E-01  6.00927584E+00
  13   13   13     O    8   --   9.75778949E+01  9.14265958E+00  1.48209037E-01  7.14358614E+00
  14   14   14     O    8   --   9.31680582E+01  9.19692000E+00 -1.90269710E+00  7.17829245E+00
  15   15   15     O    8   --   1.00532436E+02  9.13384302E+00  3.65940178E-01  7.13453290E+00
  16   16   16     O    8   --   9.01803009E+01  9.13244068E+00  1.44109294E-01  7.16502507E+00
  17   17   17     O    8   --   9.02296031E+01  9.21632078E+00 -4.83281855E-01  7.17650718E+00
  18   18   18     O    8   --   9.57065276E+01  7.98324461E+00 -9.28769318E-01  5.99341557E+00
  19   19   19     F    9   --   9.88181417E+01  9.77671302E+00 -1.94097905E-01  7.76003339E+00
  20   20   20     F    9   --   1.02735338E+02  9.74424848E+00 -1.45615750E-01  7.76947972E+00
  21   21   21     F    9   --   1.00021606E+02  9.80394856E+00 -1.51665098E+00  7.79667936E+00
  22   22   22     F    9   --   1.06842279E+02  9.75770209E+00  1.12335614E+00  7.78072616E+00
  23   23   23     F    9   --   1.05380123E+02  9.81345900E+00  3.74745525E-01  7.78678877E+00
  24   24   24     F    9   --   1.05444534E+02  9.76248401E+00  1.28369354E+00  7.78843921E+00
  25   25   25     Cd   48  --   1.05118290E+02  4.53257914E+01 -2.74074037E-01  1.06685337E+01
  26   26   26     Cd   48  --   9.91454916E+01  4.50878264E+01  7.70480882E-01  1.06919426E+01
  27   27   27     Cd   48  --   1.04330196E+02  4.49914393E+01 -3.75728170E-01  1.06012141E+01
  28   28   28     Cd   48  --   1.00679797E+02  4.50793729E+01 -3.59557416E-02  1.06247697E+01
  29   29   29     Cd   48  --   1.00784297E+02  4.57458621E+01  8.06219262E-01  1.06157277E+01
  30   30   30     Pb   82  --   9.83381369E+01  1.05699814E+02 -3.51123949E+00  1.39112451E+01
  31   31   31     Bi   83  --   1.50232543E+02  9.10541887E+01  4.82314672E-02  1.50599449E+01
  32   32   32     Bi   83  --   1.32159315E+02  7.52554483E+01 -6.24802448E-01  1.50267726E+01
  33   33   33     Bi   83  --   1.31559175E+02  7.66765652E+01  1.10539001E+00  1.50448301E+01
  34   34   34     Bi   83  --   1.31609575E+02  7.80964814E+01  2.77007488E-01  1.49776318E+01
  35   35   35     Bi   83  --   8.71148981E+01  8.23859468E+01  3.96108977E-01  1.44774576E+01
  36   36   36     Bi   83  --   1.45313994E+02  8.17053407E+01 -1.01377775E+00  1.50538202E+01
------------------------------------------------------------------------------------------------
  Sum                            3.68897257E+03  1.03629652E+03  2.06079598E-11  3.27999998E+02
```

critic2 took 4.8 s, reading the grids included, with 16 threads (Intel(R) Xeon(R) Processor).

The basins hold 328.000 of the cell's 328 valence electrons, and fill 546.65 of its 546.65 Å³. An atom's charge is the valence count that the calculation gives it, less the electrons N in its basin. Its radius is that of a sphere of the basin's volume.

The moments are sums of VASP's spin density in soft-edged spheres round the atoms, as large as can be without overlapping (radii O 0.55 Å). They miss the spin between the spheres, so they can lie below VASP's projected moments.

| Site | Atoms | Fractional position | Valence | N | Charge (e) | Volume (Å³) | Radius (Å) | Moment in a sphere (μB) |
| --- | --- | --- | --- | --- | --- | --- | --- | --- |
| Cd1 | 1 | 0.617 0.767 0.790 | 12 | 10.668 | +1.332 | 15.58 | 1.55 | 0.00 |
| Cd2 | 1 | 0.506 0.964 0.534 | 12 | 10.692 | +1.308 | 14.69 | 1.52 | 0.00 |
| Cd3 | 1 | 0.986 0.741 0.370 | 12 | 10.601 | +1.399 | 15.46 | 1.55 | 0.00 |
| Cd4 | 1 | 0.791 0.783 0.086 | 12 | 10.625 | +1.375 | 14.92 | 1.53 | 0.00 |
| Cd5 | 1 | 0.352 0.940 0.227 | 12 | 10.616 | +1.384 | 14.93 | 1.53 | 0.00 |
| Bi1 | 1 | 0.191 0.493 0.934 | 17 | 15.060 | +1.940 | 22.26 | 1.75 | 0.00 |
| Bi2 | 1 | 0.613 0.237 0.782 | 17 | 15.027 | +1.973 | 19.58 | 1.67 | 0.00 |
| Bi3 | 1 | 0.095 0.500 0.648 | 17 | 15.045 | +1.955 | 19.50 | 1.67 | 0.00 |
| Bi4 | 1 | 0.000 0.163 0.438 | 17 | 14.978 | +2.022 | 19.50 | 1.67 | 0.00 |
| Bi5 | 1 | 0.064 0.923 0.662 | 17 | 14.477 | +2.523 | 12.91 | 1.46 | 0.00 |
| Bi6 | 1 | 0.714 0.206 0.089 | 17 | 15.054 | +1.946 | 21.53 | 1.73 | 0.00 |
| Pb | 1 | 0.146 0.018 0.956 | 16 | 13.911 | +2.089 | 14.57 | 1.52 | 0.00 |
| O1 | 1 | 0.763 0.012 0.720 | 6 | 7.179 | -1.179 | 12.63 | 1.44 | 0.00 |
| O2 | 1 | 0.936 0.395 0.783 | 6 | 7.232 | -1.232 | 14.76 | 1.52 | 0.00 |
| O3 | 1 | 0.832 0.186 0.935 | 6 | 7.200 | -1.200 | 13.36 | 1.47 | 0.00 |
| O4 | 1 | 0.237 0.131 0.606 | 6 | 7.175 | -1.175 | 13.75 | 1.49 | 0.00 |
| O5 | 1 | 0.230 0.972 0.382 | 6 | 7.209 | -1.209 | 14.16 | 1.50 | 0.00 |
| O6 | 1 | 0.310 0.962 0.812 | 6 | 7.132 | -1.132 | 13.98 | 1.49 | 0.00 |
| O7 | 1 | 0.369 0.550 0.803 | 6 | 7.207 | -1.207 | 14.24 | 1.50 | 0.00 |
| O8 | 1 | 0.225 0.360 0.254 | 6 | 6.040 | -0.040 | 14.69 | 1.52 | +0.57 |
| O9 | 1 | 0.857 0.929 0.491 | 6 | 7.161 | -1.161 | 12.47 | 1.44 | 0.00 |
| O10 | 1 | 0.475 0.617 0.422 | 6 | 6.043 | -0.043 | 12.78 | 1.45 | -0.55 |
| O11 | 1 | 0.023 0.040 0.116 | 6 | 7.185 | -1.185 | 13.84 | 1.49 | +0.01 |
| O12 | 1 | 0.374 0.413 0.205 | 6 | 6.009 | -0.009 | 14.71 | 1.52 | +0.58 |
| O13 | 1 | 0.867 0.695 0.671 | 6 | 7.144 | -1.144 | 14.46 | 1.51 | 0.00 |
| O14 | 1 | 0.496 0.973 0.067 | 6 | 7.178 | -1.178 | 13.81 | 1.49 | 0.00 |
| O15 | 1 | 0.942 0.785 0.929 | 6 | 7.135 | -1.135 | 14.90 | 1.53 | 0.00 |
| O16 | 1 | 0.308 0.760 0.614 | 6 | 7.165 | -1.165 | 13.36 | 1.47 | 0.00 |
| O17 | 1 | 0.354 0.252 0.955 | 6 | 7.176 | -1.176 | 13.37 | 1.47 | 0.00 |
| O18 | 1 | 0.486 0.497 0.477 | 6 | 5.993 | +0.007 | 14.18 | 1.50 | -0.59 |
| F1 | 1 | 0.650 0.757 0.245 | 7 | 7.760 | -0.760 | 14.64 | 1.52 | 0.00 |
| F2 | 1 | 0.107 0.695 0.205 | 7 | 7.769 | -0.769 | 15.22 | 1.54 | 0.00 |
| F3 | 1 | 0.737 0.243 0.555 | 7 | 7.797 | -0.797 | 14.82 | 1.52 | -0.01 |
| F4 | 1 | 0.966 0.504 0.435 | 7 | 7.781 | -0.781 | 15.83 | 1.56 | 0.00 |
| F5 | 1 | 0.604 0.541 0.021 | 7 | 7.787 | -0.787 | 15.62 | 1.55 | 0.00 |
| F6 | 1 | 0.684 0.123 0.287 | 7 | 7.788 | -0.788 | 15.63 | 1.55 | 0.00 |

For an error bar the charges were found again in r²SCAN with lighter settings: 500 eV, a 2×2×1 mesh, a grid of 72×96×150 points and no rVV10.

```
* Integrated atomic properties
# Integrable properties 1 to 4
# Id   cp   ncp   Name  Z   mult     Volume            Pop             Lap          electrons
  1    1    1      O    8   --   8.52175429E+01  9.45528247E+00 -4.57966672E-02  7.17879456E+00
  2    2    2      O    8   --   9.94867711E+01  9.19254703E+00 -8.48644964E-01  7.23263774E+00
  3    3    3      O    8   --   9.01898521E+01  9.27570770E+00  3.56002101E-01  7.20114292E+00
  4    4    4      O    8   --   9.26886010E+01  9.17780222E+00 -3.43159938E-01  7.17478072E+00
  5    5    5      O    8   --   9.55893444E+01  9.14505093E+00  6.19681115E-01  7.20984151E+00
  6    6    6      O    8   --   9.44432983E+01  9.09170176E+00  2.38269749E-01  7.13260155E+00
  7    7    7      O    8   --   9.59668429E+01  9.13064635E+00  1.73663158E-01  7.20728989E+00
  8    8    8      O    8   --   9.92489636E+01  8.02213978E+00 -1.09087368E+00  6.04045793E+00
  9    9    9      O    8   --   8.41617016E+01  9.15517773E+00 -8.03809516E-01  7.16119962E+00
  10   10   10     O    8   --   8.63112680E+01  8.05723671E+00  1.51937796E-01  6.04461130E+00
  11   11   11     O    8   --   9.33065902E+01  9.13334693E+00 -3.53168482E-01  7.18501014E+00
  12   12   12     O    8   --   9.94029634E+01  7.98843742E+00 -9.72473501E-03  6.00958785E+00
  13   13   13     O    8   --   9.75115436E+01  9.07313512E+00 -2.25996616E+00  7.14327794E+00
  14   14   14     O    8   --   9.31391887E+01  9.13756708E+00  9.01582610E-01  7.17860100E+00
  15   15   15     O    8   --   1.00399689E+02  9.05996894E+00  1.16133603E-01  7.13382402E+00
  16   16   16     O    8   --   9.01464317E+01  9.40932001E+00  4.60816390E-01  7.16517735E+00
  17   17   17     O    8   --   9.00496066E+01  9.13118482E+00 -2.11395139E-01  7.17565700E+00
  18   18   18     O    8   --   9.57030088E+01  7.94286651E+00 -4.11392658E+00  5.99228685E+00
  19   19   19     F    9   --   9.88868688E+01  9.78813742E+00 -7.43934360E-01  7.76100607E+00
  20   20   20     F    9   --   1.02835377E+02  9.77832410E+00 -7.47092643E-01  7.77083859E+00
  21   21   21     F    9   --   9.97656243E+01  9.83734266E+00  1.13709029E+00  7.79587460E+00
  22   22   22     F    9   --   1.06697194E+02  9.68710805E+00 -2.72477944E+00  7.78179203E+00
  23   23   23     F    9   --   1.05325333E+02  9.81053099E+00 -1.28576203E-01  7.78766194E+00
  24   24   24     F    9   --   1.05637126E+02  9.93958736E+00  6.11176381E-01  7.78995187E+00
  25   25   25     Cd   48  --   1.05141086E+02  4.36371622E+01 -2.00389565E-01  1.06677834E+01
  26   26   26     Cd   48  --   9.91297363E+01  4.44680006E+01  1.70922409E-02  1.06912138E+01
  27   27   27     Cd   48  --   1.04284465E+02  4.52794750E+01 -2.09660463E-01  1.05990932E+01
  28   28   28     Cd   48  --   1.00807836E+02  5.35612031E+01  1.69794510E+00  1.06236455E+01
  29   29   29     Cd   48  --   1.00815015E+02  4.58088141E+01 -1.78108356E-01  1.06143843E+01
  30   30   30     Pb   82  --   9.83985651E+01  7.27584640E+01  4.23912679E-01  1.39115162E+01
  31   31   31     Bi   83  --   1.50083735E+02  7.67162601E+01  7.51686220E-01  1.50578821E+01
  32   32   32     Bi   83  --   1.32187027E+02  8.17770256E+01 -4.59705989E-01  1.50260907E+01
  33   33   33     Bi   83  --   1.31730508E+02  9.02095783E+01  9.40710847E+00  1.50447418E+01
  34   34   34     Bi   83  --   1.31641951E+02  7.56423016E+01 -3.59347793E-01  1.49760453E+01
  35   35   35     Bi   83  --   8.72290057E+01  7.33363634E+01  1.93802272E-01  1.44796018E+01
  36   36   36     Bi   83  --   1.45412908E+02  7.42499816E+01 -1.42583950E+00  1.50541008E+01
------------------------------------------------------------------------------------------------
  Sum                            3.68897257E+03  9.96864780E+02  1.10014220E-11  3.28000004E+02
```

critic2 took 4.0 s, reading the grids included, with 16 threads (AMD EPYC).

Then they were found with those settings in the hybrid HSE06.

```
       N       E                     dE             d eps       ncg     rms          rms(c)
DAV:   1    -0.226886339690E+03   -0.22689E+03   -0.58317E+00  4252   0.221E+01    0.242E+00
DAV:   2    -0.226970674506E+03   -0.84335E-01   -0.84122E-01  4512   0.607E+00    0.247E+00
DAV:   3    -0.226957521300E+03    0.13153E-01   -0.98077E-02  4252   0.292E+00    0.166E+00
DAV:   4    -0.226950384904E+03    0.71364E-02   -0.29381E-02  4012   0.173E+00    0.126E+00
DAV:   5    -0.226947035449E+03    0.33495E-02   -0.68378E-03  2616   0.898E-01    0.921E-01
DAV:   6    -0.226945624567E+03    0.14109E-02   -0.48898E-03  2816   0.529E-01    0.674E-01
DAV:   7    -0.226944989947E+03    0.63462E-03   -0.13780E-03  1828   0.357E-01    0.508E-01
DAV:   8    -0.226944676633E+03    0.31331E-03   -0.87945E-04  1600   0.255E-01    0.385E-01
DAV:   9    -0.226944541999E+03    0.13463E-03   -0.64620E-04  1576   0.218E-01    0.291E-01
DAV:  10    -0.226944499707E+03    0.42292E-04   -0.63491E-04  1552   0.176E-01    0.221E-01
DAV:  11    -0.226944498081E+03    0.16253E-05   -0.49676E-04  1512   0.171E-01    0.168E-01
DAV:  12    -0.226944510772E+03   -0.12691E-04   -0.40350E-04  1472   0.140E-01    0.128E-01
DAV:  13    -0.226944527835E+03   -0.17063E-04   -0.30774E-04  1472   0.135E-01    0.967E-02
DAV:  14    -0.226944544916E+03   -0.17081E-04   -0.24326E-04  1472   0.105E-01
   1 F= -.22694454E+03 E0= -.22694454E+03  d E =-.121168E-97  mag=     0.0000
```

```
* Integrated atomic properties
# Integrable properties 1 to 4
# Id   cp   ncp   Name  Z   mult     Volume            Pop             Lap          electrons
  1    1    1      O    8   --   8.57379528E+01  9.47239250E+00 -3.31718223E-02  7.19576374E+00
  2    2    2      O    8   --   1.00107603E+02  9.21312927E+00 -7.69320368E-01  7.25341273E+00
  3    3    3      O    8   --   9.08860019E+01  9.29694228E+00  3.75736102E-01  7.22247424E+00
  4    4    4      O    8   --   9.33313009E+01  9.19851898E+00 -4.45960250E-01  7.19513716E+00
  5    5    5      O    8   --   9.63236504E+01  9.16499662E+00  5.79065427E-01  7.22973057E+00
  6    6    6      O    8   --   9.52431556E+01  9.11368165E+00  1.86392170E-01  7.15424194E+00
  7    7    7      O    8   --   9.67338485E+01  9.15248991E+00  5.64929609E-02  7.22926835E+00
  8    8    8      O    8   --   9.95736452E+01  8.01902905E+00 -1.07893742E+00  6.03726466E+00
  9    9    9      O    8   --   8.46929843E+01  9.17396637E+00 -7.99158523E-01  7.17981686E+00
  10   10   10     O    8   --   8.66064351E+01  8.05491265E+00  1.70161237E-01  6.04233843E+00
  11   11   11     O    8   --   9.41481505E+01  9.15864151E+00 -5.29582185E-01  7.21022585E+00
  12   12   12     O    8   --   9.96297158E+01  7.98301625E+00 -6.77082815E-04  6.00424981E+00
  13   13   13     O    8   --   9.79670908E+01  9.08868511E+00 -2.08236188E+00  7.15889335E+00
  14   14   14     O    8   --   9.40948040E+01  9.15916468E+00  8.25929092E-01  7.20010938E+00
  15   15   15     O    8   --   1.01420007E+02  9.08306855E+00  7.68400451E-02  7.15668281E+00
  16   16   16     O    8   --   9.07191453E+01  9.42805568E+00  3.56844914E-01  7.18384783E+00
  17   17   17     O    8   --   9.08065638E+01  9.15777294E+00 -1.39650210E-01  7.20208333E+00
  18   18   18     O    8   --   9.59272513E+01  7.93921030E+00 -4.10488958E+00  5.98892913E+00
  19   19   19     F    9   --   9.93014635E+01  9.79997329E+00 -8.12022770E-01  7.77269831E+00
  20   20   20     F    9   --   1.03336502E+02  9.79107921E+00 -7.33026275E-01  7.78340138E+00
  21   21   21     F    9   --   1.00243502E+02  9.85507630E+00  1.99002018E+00  7.81343312E+00
  22   22   22     F    9   --   1.07179773E+02  9.70300823E+00 -2.75040430E+00  7.79753821E+00
  23   23   23     F    9   --   1.05849989E+02  9.82555637E+00 -1.04920837E-01  7.80260327E+00
  24   24   24     F    9   --   1.06186519E+02  9.95533714E+00  6.54054590E-01  7.80553087E+00
  25   25   25     Cd   48  --   1.04090435E+02  4.36181288E+01 -2.46706684E-01  1.06488551E+01
  26   26   26     Cd   48  --   9.81564907E+01  4.44494448E+01  2.47733129E-02  1.06726452E+01
  27   27   27     Cd   48  --   1.03015686E+02  4.52570963E+01 -1.58552957E-01  1.05766914E+01
  28   28   28     Cd   48  --   9.96396015E+01  5.35406411E+01  1.80798662E+00  1.06029341E+01
  29   29   29     Cd   48  --   9.97502853E+01  4.57901554E+01 -1.42612107E-01  1.05955940E+01
  30   30   30     Pb   82  --   9.61716314E+01  7.27079036E+01  6.26372246E-01  1.38616229E+01
  31   31   31     Bi   83  --   1.49076890E+02  7.66787274E+01  7.76619643E-01  1.50206212E+01
  32   32   32     Bi   83  --   1.31055288E+02  8.17380132E+01 -1.38015236E+00  1.49871616E+01
  33   33   33     Bi   83  --   1.30633381E+02  9.01730393E+01  9.43178174E+00  1.50084004E+01
  34   34   34     Bi   83  --   1.30366866E+02  7.56039193E+01 -2.76629046E-01  1.49378638E+01
  35   35   35     Bi   83  --   8.65306070E+01  7.33043027E+01  1.69872960E-01  1.44476812E+01
  36   36   36     Bi   83  --   1.44438351E+02  7.42162891E+01 -1.52020658E+00  1.50202578E+01
------------------------------------------------------------------------------------------------
  Sum                            3.68897257E+03  9.96865366E+02  1.92417193E-11  3.28000004E+02
```

The error bar is the root of the sum of the squares of the two changes in each element's mean. It covers the settings and the choice between these two functionals, and not the choice of how to divide space.

| Element | First run (e) | Lighter settings (e) | HSE06 (e) | ± |
| --- | --- | --- | --- | --- |
| Cd | +1.360 | +1.361 | +1.381 | 0.020 |
| Bi | +2.060 | +2.060 | +2.096 | 0.036 |
| Pb | +2.089 | +2.088 | +2.138 | 0.050 |
| O | -0.920 | -0.920 | -0.936 | 0.015 |
| F | -0.780 | -0.781 | -0.796 | 0.015 |

Hirshfeld's rule divides space otherwise. It shares the density at each point among the atoms in proportion to their free, neutral densities, and usually gives smaller charges. Here it was applied to the smooth valence density of the first run.

```
* Integrated atomic properties
# Integrable properties 1 to 4
# Id   cp   ncp   Name  Z   mult     Volume            Pop             Lap          electrons
  1    1    1      O    8   --   5.44760680E+01  8.28950376E+00 -2.31877154E+00  6.32915422E+00
  2    2    2      O    8   --   5.95788639E+01  8.35771056E+00 -2.40680088E+00  6.36174319E+00
  3    3    3      O    8   --   5.58239478E+01  8.32101078E+00 -2.39945916E+00  6.33603058E+00
  4    4    4      O    8   --   5.91716786E+01  8.36831856E+00 -2.27788019E+00  6.34944553E+00
  5    5    5      O    8   --   5.81703955E+01  8.36483279E+00 -2.12576398E+00  6.37695464E+00
  6    6    6      O    8   --   5.92622613E+01  8.33341988E+00 -2.20648702E+00  6.33459172E+00
  7    7    7      O    8   --   5.88063950E+01  8.36120259E+00 -2.28674432E+00  6.35626227E+00
  8    8    8      O    8   --   8.86013120E+01  7.96902248E+00 -3.42283872E-01  5.96887262E+00
  9    9    9      O    8   --   5.48225061E+01  8.29509459E+00 -2.24281258E+00  6.32273683E+00
  10   10   10     O    8   --   7.95114959E+01  8.03480266E+00 -3.66958427E-01  5.96509064E+00
  11   11   11     O    8   --   5.90555821E+01  8.42905584E+00 -2.17233631E+00  6.37383110E+00
  12   12   12     O    8   --   9.08343849E+01  7.93202308E+00 -2.80604592E-01  5.95302354E+00
  13   13   13     O    8   --   6.18132045E+01  8.34423598E+00 -2.17028501E+00  6.33670238E+00
  14   14   14     O    8   --   5.72433430E+01  8.37015979E+00 -2.23205278E+00  6.34265416E+00
  15   15   15     O    8   --   6.22204239E+01  8.37853103E+00 -2.01888773E+00  6.37106295E+00
  16   16   16     O    8   --   5.94078133E+01  8.33701327E+00 -2.14643049E+00  6.36242490E+00
  17   17   17     O    8   --   5.70480624E+01  8.39879017E+00 -2.30894374E+00  6.35265745E+00
  18   18   18     O    8   --   8.77690421E+01  7.94537291E+00 -1.92007825E-01  5.95550244E+00
  19   19   19     F    9   --   6.70080802E+01  9.30773523E+00 -1.86783803E+00  7.28562915E+00
  20   20   20     F    9   --   6.90468857E+01  9.28013372E+00 -1.82110075E+00  7.30055086E+00
  21   21   21     F    9   --   6.70083767E+01  9.32268235E+00 -1.95203848E+00  7.31363048E+00
  22   22   22     F    9   --   7.09987876E+01  9.30536693E+00 -1.82212691E+00  7.32485218E+00
  23   23   23     F    9   --   6.78343119E+01  9.32372181E+00 -1.98790689E+00  7.29379654E+00
  24   24   24     F    9   --   6.80560626E+01  9.25923018E+00 -2.07198486E+00  7.28210662E+00
  25   25   25     Cd   48  --   1.48668580E+02  4.61742067E+01  2.27498108E+00  1.15323080E+01
  26   26   26     Cd   48  --   1.40051367E+02  4.59406784E+01  2.34133073E+00  1.15615285E+01
  27   27   27     Cd   48  --   1.61948358E+02  4.58939426E+01  3.10329895E+00  1.15167990E+01
  28   28   28     Cd   48  --   1.54849031E+02  4.59864785E+01  2.92558765E+00  1.15462631E+01
  29   29   29     Cd   48  --   1.53080882E+02  4.66644720E+01  2.98522424E+00  1.15483564E+01
  30   30   30     Pb   82  --   1.65163740E+02  1.07237134E+02  4.30246412E+00  1.54598329E+01
  31   31   31     Bi   83  --   2.17415288E+02  9.23591597E+01  4.00203304E+00  1.63727125E+01
  32   32   32     Bi   83  --   1.96810052E+02  7.65759547E+01  3.95982522E+00  1.63548119E+01
  33   33   33     Bi   83  --   1.99947750E+02  7.80210197E+01  4.15993248E+00  1.63967077E+01
  34   34   34     Bi   83  --   2.11189876E+02  7.94923411E+01  4.68217490E+00  1.63788014E+01
  35   35   35     Bi   83  --   1.51128450E+02  8.42747597E+01  5.10193811E+00  1.63794810E+01
  36   36   36     Bi   83  --   2.15149907E+02  8.30474004E+01  4.17971587E+00  1.64030889E+01
------------------------------------------------------------------------------------------------
  Sum                            3.68897257E+03  1.03629652E+03  2.38718378E-10  3.27999998E+02
```

critic2 took 10.9 s, reading the grids included, with 16 threads (Intel(R) Xeon(R) Processor).

| Element | Valence | Mean N | Hirshfeld charge (e) | Bader charge (e) |
| --- | --- | --- | --- | --- |
| Cd | 12 | 11.541 | +0.459 | +1.360 |
| Bi | 17 | 16.381 | +0.619 | +2.060 |
| Pb | 16 | 15.460 | +0.540 | +2.089 |
| O | 6 | 6.264 | -0.264 | -0.920 |
| F | 7 | 7.300 | -0.300 | -0.780 |

The nominal charges are oxidation states that were assumed with the composition, and not calculated, so they need not be this structure's. Against them the mean Bader charges are Cd +1.36 for +2 (68%), Bi +2.06 for +5 (41%), Pb +2.09 for +2 (104%), O -0.92 for -2 (46%) and F -0.78 for -1 (78%).

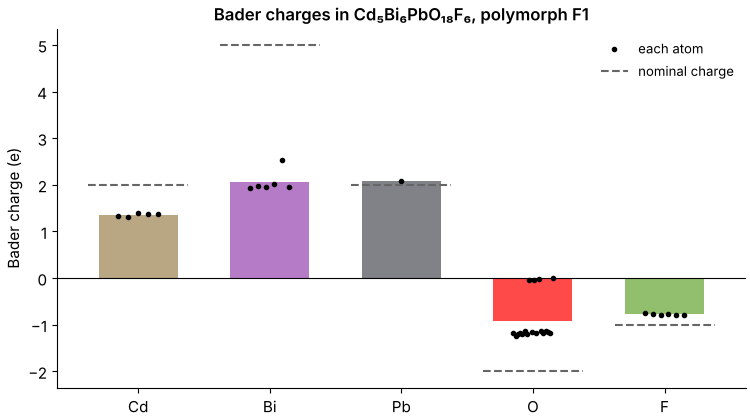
Ordering F1-1 (P1). The Bader charge of each atom (dots) and each element's mean (bars), with the assumed nominal charges (dashed).

Neighbours are pairs with no third atom in the sphere that they span, and within 1.2 times either atom's nearest distance, with each distance scaled by the two covalent radii. A contact with under a fifth of the density of the densest one between the same elements is left out, as is one whose line dips twice. Along each pair's straight line the density of all electrons was interpolated, and its least value found. That lies close to the bond critical point of an unbent bond. It is low where closed shells touch, and higher where electrons are shared. Its place divides the distance into two radii.

| Pair | Distance (Å) | In the cell | Least density (e/Å³) | First radius (Å) | Second radius (Å) |
| --- | --- | --- | --- | --- | --- |
| O10–O18 | 1.207 | 1 | 3.742 | 0.60 | 0.60 |
| O12–O8 | 1.209 | 1 | 3.727 | 0.60 | 0.60 |
| Bi5–O16 | 2.080 | 1 | 0.798 | 1.10 | 0.98 |
| Bi5–O6 | 2.098 | 1 | 0.756 | 1.11 | 0.99 |
| Bi5–O4 | 2.105 | 1 | 0.752 | 1.12 | 0.99 |
| Bi5–O1 | 2.106 | 1 | 0.733 | 1.12 | 0.99 |
| Bi5–O13 | 2.106 | 1 | 0.748 | 1.12 | 0.99 |
| Bi3–O13 | 2.107 | 1 | 0.735 | 1.12 | 0.99 |
| Bi1–O7 | 2.129 | 1 | 0.703 | 1.13 | 1.00 |
| Bi2–O3 | 2.135 | 1 | 0.683 | 1.13 | 1.00 |
| Bi6–O14 | 2.149 | 1 | 0.676 | 1.14 | 1.01 |
| Bi6–O3 | 2.155 | 1 | 0.651 | 1.14 | 1.01 |
| Bi2–O2 | 2.157 | 1 | 0.647 | 1.14 | 1.01 |
| Bi1–O17 | 2.177 | 1 | 0.626 | 1.15 | 1.02 |
| Bi2–O1 | 2.190 | 1 | 0.593 | 1.16 | 1.03 |
| Bi4–O9 | 2.193 | 1 | 0.617 | 1.16 | 1.03 |
| Bi4–O5 | 2.215 | 1 | 0.580 | 1.17 | 1.04 |
| Bi1–O2 | 2.216 | 1 | 0.573 | 1.17 | 1.04 |
| Bi5–O9 | 2.217 | 1 | 0.590 | 1.18 | 1.04 |
| Bi6–O11 | 2.221 | 1 | 0.571 | 1.18 | 1.04 |
| Bi3–O7 | 2.227 | 1 | 0.567 | 1.18 | 1.05 |
| Bi3–O2 | 2.230 | 1 | 0.551 | 1.18 | 1.05 |
| Bi4–O4 | 2.288 | 1 | 0.498 | 1.21 | 1.08 |
| Bi6–O17 | 2.416 | 1 | 0.371 | 1.28 | 1.14 |
| Bi3–O16 | 2.445 | 1 | 0.351 | 1.30 | 1.15 |
| Pb–O15 | 2.108 | 1 | 0.728 | 1.14 | 0.97 |
| Pb–O17 | 2.161 | 1 | 0.642 | 1.15 | 1.02 |
| Pb–O6 | 2.206 | 1 | 0.575 | 1.17 | 1.04 |
| Pb–O14 | 2.223 | 1 | 0.551 | 1.18 | 1.04 |
| Pb–O11 | 2.232 | 1 | 0.555 | 1.18 | 1.05 |
| Pb–O3 | 2.254 | 1 | 0.505 | 1.19 | 1.06 |
| Cd2–O9 | 2.160 | 1 | 0.519 | 1.12 | 1.04 |
| Cd5–O5 | 2.178 | 1 | 0.496 | 1.13 | 1.05 |
| Cd1–O7 | 2.202 | 1 | 0.464 | 1.15 | 1.06 |
| Cd2–O5 | 2.213 | 1 | 0.465 | 1.15 | 1.06 |
| Cd3–O5 | 2.225 | 1 | 0.453 | 1.16 | 1.07 |
| Cd1–O15 | 2.250 | 1 | 0.423 | 1.17 | 1.08 |
| Cd4–O15 | 2.276 | 1 | 0.408 | 1.18 | 1.09 |
| Cd5–O11 | 2.288 | 1 | 0.381 | 1.19 | 1.10 |
| Cd4–O14 | 2.293 | 1 | 0.377 | 1.19 | 1.10 |
| Cd1–O13 | 2.300 | 1 | 0.364 | 1.20 | 1.10 |
| Cd2–O16 | 2.302 | 1 | 0.376 | 1.20 | 1.10 |
| Cd5–O14 | 2.319 | 1 | 0.365 | 1.21 | 1.11 |
| Cd3–O9 | 2.321 | 1 | 0.355 | 1.21 | 1.11 |
| Cd2–O4 | 2.342 | 1 | 0.354 | 1.22 | 1.12 |
| Cd4–O11 | 2.345 | 1 | 0.351 | 1.22 | 1.13 |
| Cd1–O1 | 2.363 | 1 | 0.327 | 1.23 | 1.13 |
| Cd1–O6 | 2.427 | 1 | 0.279 | 1.26 | 1.16 |
| Cd2–O1 | 2.478 | 1 | 0.261 | 1.26 | 1.21 |
| Cd1–O16 | 2.512 | 1 | 0.240 | 1.28 | 1.23 |
| Cd3–F4 | 2.108 | 1 | 0.516 | 1.12 | 0.99 |
| Cd4–F5 | 2.190 | 1 | 0.423 | 1.16 | 1.03 |
| Cd3–F1 | 2.211 | 1 | 0.400 | 1.17 | 1.04 |
| Cd4–F2 | 2.248 | 1 | 0.371 | 1.19 | 1.06 |
| Cd5–F1 | 2.257 | 1 | 0.356 | 1.20 | 1.06 |
| Cd4–F1 | 2.292 | 1 | 0.333 | 1.21 | 1.08 |
| Cd5–F6 | 2.294 | 1 | 0.326 | 1.22 | 1.08 |
| Cd3–F2 | 2.298 | 1 | 0.330 | 1.19 | 1.10 |
| Cd5–F2 | 2.305 | 1 | 0.325 | 1.22 | 1.08 |
| Cd2–F3 | 2.501 | 1 | 0.206 | 1.30 | 1.20 |
| Bi4–F6 | 2.312 | 1 | 0.404 | 1.25 | 1.06 |
| Bi4–F3 | 2.356 | 1 | 0.373 | 1.27 | 1.08 |
| Bi1–F5 | 2.362 | 1 | 0.355 | 1.25 | 1.11 |
| Bi6–F6 | 2.619 | 1 | 0.207 | 1.41 | 1.20 |
| Bi3–Bi4 | 3.605 | 1 | 0.073 | 1.84 | 1.77 |

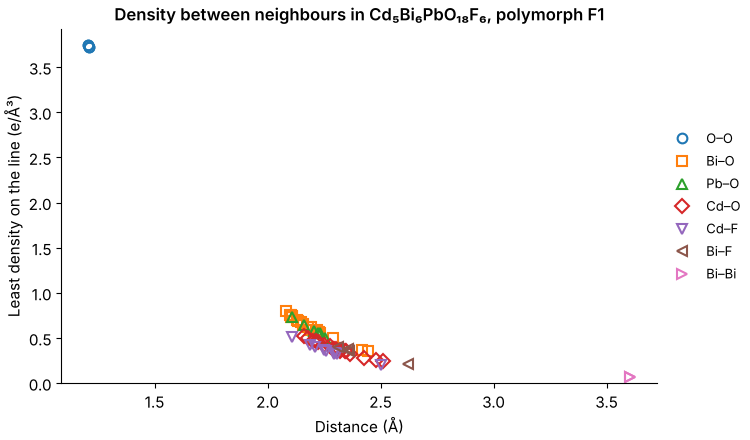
Ordering F1-1 (P1). The least electron density on the straight line between each pair of neighbours, against their distance.

This is the density in e/Å³ along the densest contact of each pair of elements, against the share of the way from the first atom to the second.

| Share | O–O, 1.21 Å | Bi–O, 2.08 Å | Pb–O, 2.11 Å | Cd–O, 2.16 Å | Cd–F, 2.11 Å | Bi–F, 2.31 Å | Bi–Bi, 3.60 Å |
| --- | --- | --- | --- | --- | --- | --- | --- |
| 0.15 | 15.3 | 61.9 | 60.1 | 25.8 | 27.4 | 41 | 11 |
| 0.20 | 7.25 | 24.2 | 22.7 | 16.7 | 17.5 | 18.1 | 3.31 |
| 0.25 | 5.6 | 12.7 | 12 | 9.46 | 10.2 | 8.64 | 1.19 |
| 0.30 | 4.93 | 6.33 | 6.06 | 4.66 | 5.18 | 3.98 | 0.536 |
| 0.35 | 4.42 | 3.14 | 3.04 | 2.25 | 2.53 | 1.92 | 0.272 |
| 0.40 | 4.05 | 1.68 | 1.63 | 1.15 | 1.28 | 1.01 | 0.15 |
| 0.45 | 3.82 | 1.06 | 1.01 | 0.688 | 0.74 | 0.607 | 0.0933 |
| 0.50 | 3.74 | 0.828 | 0.768 | 0.53 | 0.539 | 0.438 | 0.0737 |
| 0.55 | 3.82 | 0.81 | 0.734 | 0.546 | 0.534 | 0.407 | 0.0828 |
| 0.60 | 4.04 | 0.945 | 0.855 | 0.699 | 0.687 | 0.496 | 0.126 |
| 0.65 | 4.42 | 1.27 | 1.16 | 1.03 | 1.05 | 0.747 | 0.232 |
| 0.70 | 4.92 | 1.83 | 1.7 | 1.62 | 1.75 | 1.28 | 0.481 |
| 0.75 | 5.6 | 2.74 | 2.57 | 2.59 | 3.02 | 2.32 | 1.15 |
| 0.80 | 7.23 | 4.07 | 3.89 | 4.09 | 5.21 | 4.29 | 3.31 |
| 0.85 | 15.2 | 5.78 | 5.58 | 6.1 | 8.55 | 7.63 | 11 |

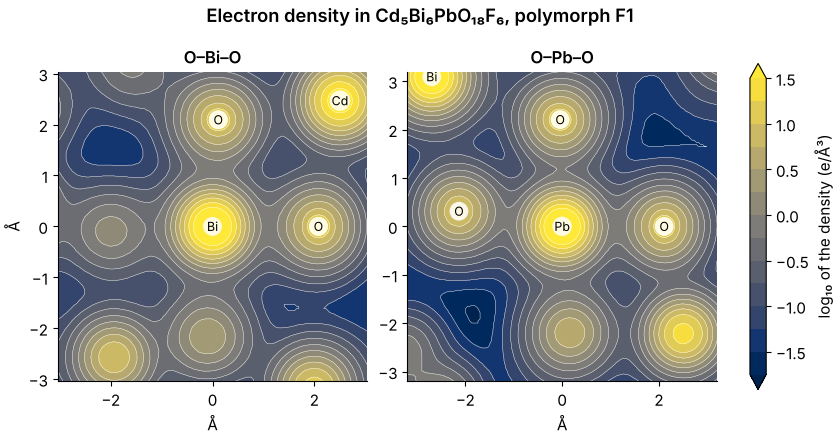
Ordering F1-1 (P1). The density of all electrons in planes through O–Bi–O and O–Pb–O, with contours a quarter of a decade apart. Atoms within 0.35 Å of a plane are labelled.

The electron localisation function, ELF, is near 1 where electrons pair, 0.5 in a uniform gas, and near 0 between closed shells. It was found from the smooth valence orbitals, as the mean of the two spins', on a grid of 36×48×80 points, so it is only qualitative near a nucleus, and means nothing inside the cores. These are its values along the same lines.

| Share | O–O | Bi–O | Pb–O | Cd–O | Cd–F | Bi–F | Bi–Bi |
| --- | --- | --- | --- | --- | --- | --- | --- |
| 0.25 | 0.48 | 0.21 | 0.19 | 0.04 | 0.04 | 0.20 | 0.52 |
| 0.30 | 0.59 | 0.20 | 0.15 | 0.11 | 0.09 | 0.27 | 0.54 |
| 0.35 | 0.68 | 0.27 | 0.22 | 0.18 | 0.16 | 0.38 | 0.51 |
| 0.40 | 0.76 | 0.34 | 0.32 | 0.20 | 0.19 | 0.40 | 0.36 |
| 0.45 | 0.80 | 0.34 | 0.35 | 0.17 | 0.16 | 0.29 | 0.12 |
| 0.50 | 0.82 | 0.32 | 0.33 | 0.15 | 0.12 | 0.16 | 0.05 |
| 0.55 | 0.80 | 0.38 | 0.37 | 0.26 | 0.17 | 0.16 | 0.07 |
| 0.60 | 0.76 | 0.55 | 0.52 | 0.52 | 0.39 | 0.30 | 0.17 |
| 0.65 | 0.69 | 0.71 | 0.69 | 0.75 | 0.66 | 0.56 | 0.33 |
| 0.70 | 0.59 | 0.79 | 0.77 | 0.84 | 0.80 | 0.75 | 0.44 |
| 0.75 | 0.47 | 0.78 | 0.78 | 0.85 | 0.81 | 0.82 | 0.47 |

| Pair | Mean ELF where the density is least |
| --- | --- |
| O–O | 0.82 |
| Bi–O | 0.28 |
| Pb–O | 0.28 |
| Cd–O | 0.13 |
| Cd–F | 0.09 |
| Bi–F | 0.13 |
| Bi–Bi | 0.05 |

Its maxima above 0.6 that lie over 0.45 Å from every nucleus mark bonding pairs, lone pairs, or the closed outer shell of an anion or a cation. One this close to a heavy atom can lie inside its core. In a void with almost no density the function is unreliable. Those over 0.5 Å beyond the nearest atom's covalent radius aren't listed. This is the highest beside each site.

| Nearest site | ELF | Fractional position | Distance (Å) | Next nearest | Its distance (Å) |
| --- | --- | --- | --- | --- | --- |
| O18 | 0.90 | 0.500 0.500 0.525 | 0.59 | O10 | 1.62 |
| O12 | 0.90 | 0.417 0.479 0.212 | 0.56 | O8 | 1.58 |
| O8 | 0.90 | 0.139 0.396 0.262 | 0.59 | O12 | 1.63 |
| O10 | 0.90 | 0.556 0.646 0.400 | 0.61 | O18 | 1.64 |
| O13 | 0.88 | 0.806 0.688 0.625 | 0.61 | Bi3 | 2.25 |
| O6 | 0.88 | 0.361 0.021 0.800 | 0.58 | Bi2 | 2.23 |
| O4 | 0.88 | 0.250 0.188 0.638 | 0.57 | Bi5 | 2.37 |
| O15 | 0.87 | 0.000 0.729 0.912 | 0.62 | Bi1 | 2.22 |
| O3 | 0.87 | 0.889 0.250 0.938 | 0.58 | Bi2 | 2.23 |
| O17 | 0.87 | 0.389 0.250 0.912 | 0.60 | Bi2 | 2.25 |
| O7 | 0.87 | 0.444 0.500 0.800 | 0.60 | Cd1 | 2.31 |
| O1 | 0.87 | 0.750 0.958 0.750 | 0.60 | Cd1 | 1.81 |
| O16 | 0.87 | 0.278 0.750 0.562 | 0.63 | Cd2 | 2.17 |
| O9 | 0.87 | 0.889 0.875 0.462 | 0.60 | Cd3 | 1.72 |
| O2 | 0.86 | 0.000 0.333 0.788 | 0.62 | Bi1 | 2.23 |
| O11 | 0.86 | 0.111 0.062 0.150 | 0.60 | Cd5 | 1.85 |
| O14 | 0.86 | 0.556 0.917 0.050 | 0.63 | Cd4 | 1.75 |
| F2 | 0.85 | 0.167 0.646 0.200 | 0.54 | O12 | 2.24 |
| F1 | 0.85 | 0.583 0.708 0.250 | 0.54 | Cd5 | 2.31 |
| O5 | 0.85 | 0.278 0.000 0.350 | 0.57 | Cd5 | 1.72 |
| F3 | 0.85 | 0.667 0.271 0.525 | 0.55 | O18 | 2.17 |
| F5 | 0.85 | 0.639 0.521 0.988 | 0.52 | Cd4 | 2.40 |
| F4 | 0.85 | 0.861 0.500 0.425 | 0.58 | Cd3 | 2.21 |
| F6 | 0.85 | 0.667 0.188 0.300 | 0.55 | Bi4 | 2.30 |
| Bi6 | 0.72 | 0.806 0.354 0.162 | 1.46 | O8 | 2.40 |
| Bi1 | 0.71 | 0.083 0.500 0.038 | 1.52 | F2 | 2.52 |
| Bi3 | 0.64 | 0.278 0.417 0.612 | 1.38 | O4 | 2.28 |

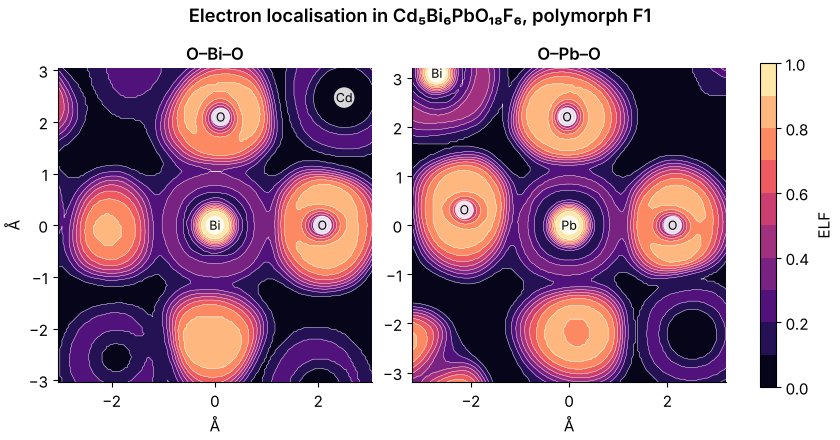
Ordering F1-1 (P1). The electron localisation function of the valence electrons in planes through O–Bi–O and O–Pb–O. Atoms within 0.35 Å of a plane are labelled, and values inside their cores mean nothing. Any specks or ragged edges where the density is low are numerical noise.

VASP averages an electron's electrostatic energy in the smooth density over a small sphere round each nucleus. Between atoms of one element, a lower energy tends to bind the core electrons more tightly. It isn't a core level, which also feels exchange and correlation, and the true shape of the atom's own shells inside its sphere. So calculated core levels can split by more or less. These are VASP's values in eV, with the atoms in order of atomic number.

```
 average (electrostatic) potential at core
       1-121.0629       2-120.5994       3-121.0075       4-120.8589       5-120.3597
       6-120.9224       7-120.7322       8-124.9495       9-121.1184      10-124.7164
      11-120.3932      12-124.9530      13-120.8455      14-120.8699      15-120.3997
      16-120.5626      17-120.6808      18-124.7206      19-118.5567      20-118.5287
      21-118.3011      22-118.3355      23-118.6477      24-118.9749      25 -72.7840
      26 -72.9482      27 -72.8733      28 -72.5770      29 -72.5987      30 -57.7892
      31 -63.6771      32 -63.7186      33 -63.6004      34 -63.6974      35 -63.9066
      36 -63.6556
```

| Site | Energy at the core (eV) | Below the element's mean (eV) | Madelung potential of the Bader charges (V) | Of the nominal charges (V) |
| --- | --- | --- | --- | --- |
| Cd1 | -72.784 | +0.03 | -15.51 | -15.42 |
| Cd2 | -72.948 | +0.19 | -13.87 | -21.57 |
| Cd3 | -72.873 | +0.12 | -14.41 | -34.29 |
| Cd4 | -72.577 | -0.18 | -14.66 | -24.43 |
| Cd5 | -72.599 | -0.16 | -14.81 | -31.55 |
| Bi1 | -63.677 | -0.03 | -18.72 | -32.80 |
| Bi2 | -63.719 | +0.01 | -19.51 | -28.85 |
| Bi3 | -63.600 | -0.11 | -18.44 | -33.65 |
| Bi4 | -63.697 | -0.01 | -17.60 | -42.40 |
| Bi5 | -63.907 | +0.20 | -24.87 | -39.22 |
| Bi6 | -63.656 | -0.05 | -18.06 | -44.13 |
| Pb | -57.789 | 0.00 | -21.69 | -22.47 |
| O1 | -121.063 | -0.59 | +13.13 | +35.03 |
| O2 | -120.599 | -1.05 | +12.48 | +42.32 |
| O3 | -121.007 | -0.65 | +12.79 | +33.29 |
| O4 | -120.859 | -0.79 | +14.52 | +36.73 |
| O5 | -120.360 | -1.29 | +13.92 | +16.46 |
| O6 | -120.922 | -0.73 | +12.58 | +31.01 |
| O7 | -120.732 | -0.92 | +12.52 | +39.14 |
| O8 | -124.950 | +3.30 | +0.12 | -13.96 |
| O9 | -121.118 | -0.53 | +13.84 | +24.10 |
| O10 | -124.716 | +3.06 | -1.16 | -16.97 |
| O11 | -120.393 | -1.26 | +13.15 | +16.87 |
| O12 | -124.953 | +3.30 | -0.69 | -12.69 |
| O13 | -120.846 | -0.81 | +12.18 | +30.01 |
| O14 | -120.870 | -0.78 | +13.04 | +20.50 |
| O15 | -120.400 | -1.25 | +12.10 | +24.56 |
| O16 | -120.563 | -1.09 | +12.85 | +25.13 |
| O17 | -120.681 | -0.97 | +12.48 | +31.22 |
| O18 | -124.721 | +3.07 | -1.79 | -11.15 |
| F1 | -118.557 | 0.00 | +7.25 | -3.48 |
| F2 | -118.529 | -0.03 | +7.71 | -3.60 |
| F3 | -118.301 | -0.26 | +7.72 | +16.38 |
| F4 | -118.335 | -0.22 | +8.49 | -0.57 |
| F5 | -118.648 | +0.09 | +7.60 | +15.50 |
| F6 | -118.975 | +0.42 | +8.82 | +5.85 |

The Madelung potentials are Ewald sums over point charges at the other nuclei. A higher one binds electrons more tightly, but it leaves out the atom's own charge and the shapes of its neighbours, so it need not follow small shifts. Their energy, E = ½ Σ qV, is -8.89 eV per atom with the Bader charges and -29.70 with the nominal ones.

### Ordering F1-6 (P1)

The cell has 36 atoms, and these vectors in Å, which fix the axes x, y and z and all fractional coordinates: a₁ = (5.5875, 0.0190, 0.0141); a₂ = (-0.1495, 7.9932, -0.0608); a₃ = (-2.6174, -1.5673, 12.1505). The density is that of r²SCAN+rVV10 in VASP at 600 eV, on a 3×2×2 mesh of k-points, and is tabulated on a grid of 80×120×180 points. No Hubbard U is added. The spins are parallel, as in the relaxation, which need not be the lowest order.

```
       N       E                     dE             d eps       ncg     rms          rms(c)
DAV:   1     0.739154715891E+04    0.73915E+04   -0.16107E+05  7992   0.286E+03
DAV:   2     0.145873825626E+04   -0.59328E+04   -0.56362E+04  7336   0.114E+03
DAV:   3    -0.346876572382E+03   -0.18056E+04   -0.16931E+04  8768   0.622E+02
DAV:   4    -0.763670555087E+03   -0.41679E+03   -0.39794E+03 11344   0.331E+02
DAV:   5    -0.797413274508E+03   -0.33743E+02   -0.32776E+02 11432   0.112E+02
DAV:   6    -0.799324991580E+03   -0.19117E+01   -0.18844E+01 11560   0.239E+01    0.475E+01
DAV:   7    -0.678390907389E+03    0.12093E+03   -0.26502E+01  9392   0.697E+01    0.404E+01
DAV:   8    -0.671643513232E+03    0.67474E+01   -0.77970E+01 12248   0.508E+01    0.318E+01
DAV:   9    -0.672314926085E+03   -0.67141E+00   -0.10794E+01  9704   0.217E+01    0.224E+01
DAV:  10    -0.673722844602E+03   -0.14079E+01   -0.50232E+00 11280   0.176E+01    0.127E+01
DAV:  11    -0.672705279473E+03    0.10176E+01   -0.22775E+00 10904   0.146E+01    0.348E+00
DAV:  12    -0.672642980096E+03    0.62299E-01   -0.12342E+00 12088   0.661E+00    0.996E-01
DAV:  13    -0.672644344715E+03   -0.13646E-02   -0.10055E-01 10504   0.176E+00    0.793E-01
DAV:  14    -0.672643993052E+03    0.35166E-03   -0.12478E-02 10976   0.814E-01    0.291E-01
DAV:  15    -0.672645979400E+03   -0.19863E-02   -0.41609E-03 11224   0.397E-01    0.168E-01
DAV:  16    -0.672646107279E+03   -0.12788E-03   -0.18905E-03 11104   0.383E-01    0.115E-01
DAV:  17    -0.672646211659E+03   -0.10438E-03   -0.42436E-04  9960   0.138E-01    0.365E-02
DAV:  18    -0.672646221450E+03   -0.97903E-05   -0.12941E-04  8880   0.830E-02    0.320E-02
DAV:  19    -0.672646213036E+03    0.84141E-05   -0.63149E-05  7088   0.992E-02
   1 F= -.67264621E+03 E0= -.67264621E+03  d E =-.250439-139  mag=     4.0000
```

This is critic2's table, with the atoms in order of atomic number. Volumes are in bohr³, each of 0.14818 Å³. The last column has the valence electrons in each basin, and the columns cp, ncp and mult, which label the sites, aren't used. Nor are Pop and Lap, the sums of the whole density and its Laplacian, which the cusps spoil.

```
* Integrated atomic properties
# Integrable properties 1 to 4
# Id   cp   ncp   Name  Z   mult     Volume            Pop             Lap          electrons
  1    1    1      O    8   --   8.98265870E+01  9.12934408E+00  7.20481625E-01  7.16746845E+00
  2    2    2      O    8   --   9.56920360E+01  9.16558306E+00 -1.11525521E+00  7.20909506E+00
  3    3    3      O    8   --   8.98206234E+01  9.14164174E+00 -5.26981939E-01  7.17020608E+00
  4    4    4      O    8   --   9.45438466E+01  9.16761575E+00 -1.41392975E-01  7.17505383E+00
  5    5    5      O    8   --   9.56779618E+01  9.21920065E+00 -2.05843125E-01  7.19230857E+00
  6    6    6      O    8   --   9.83841430E+01  9.17027326E+00 -5.14491069E-01  7.13595669E+00
  7    7    7      O    8   --   9.54561442E+01  9.22185516E+00  1.26727513E+00  7.22533617E+00
  8    8    8      O    8   --   9.25511404E+01  8.08886220E+00 -1.28110519E-01  6.02369388E+00
  9    9    9      O    8   --   8.50148974E+01  9.28833505E+00 -2.50370679E+00  7.17196643E+00
  10   10   10     O    8   --   9.15394011E+01  8.12518868E+00  9.62312344E+00  6.07784315E+00
  11   11   11     O    8   --   9.03742238E+01  9.16737060E+00  1.42489146E+00  7.17847147E+00
  12   12   12     O    8   --   9.18281210E+01  8.10007893E+00 -7.83487501E-01  6.03902897E+00
  13   13   13     O    8   --   9.49486476E+01  9.20535600E+00 -1.49946976E+01  7.19595885E+00
  14   14   14     O    8   --   9.47627787E+01  9.14097256E+00  4.51613824E-01  7.17172982E+00
  15   15   15     O    8   --   1.01025295E+02  9.16302934E+00 -1.21970975E+00  7.16602807E+00
  16   16   16     O    8   --   9.43658658E+01  9.14242833E+00  9.97995683E-02  7.17248193E+00
  17   17   17     O    8   --   8.41118729E+01  9.12601285E+00 -1.91799027E-01  7.17277682E+00
  18   18   18     O    8   --   9.35971810E+01  7.98594658E+00 -1.30287086E-01  5.95990749E+00
  19   19   19     F    9   --   9.83946700E+01  9.78588121E+00 -9.44942229E-01  7.77301021E+00
  20   20   20     F    9   --   1.03138905E+02  9.69665021E+00  3.44215172E+00  7.78165765E+00
  21   21   21     F    9   --   9.49969093E+01  9.69831569E+00  1.14417471E+00  7.77393689E+00
  22   22   22     F    9   --   1.05255365E+02  1.00157367E+01  6.41489736E-01  7.78469906E+00
  23   23   23     F    9   --   1.11300033E+02  9.74530077E+00  3.90253623E-01  7.79372032E+00
  24   24   24     F    9   --   1.01984395E+02  9.80216395E+00 -6.11514685E+00  7.77334937E+00
  25   25   25     Cd   48  --   9.96051689E+01  4.51341344E+01 -4.04340932E-01  1.06753873E+01
  26   26   26     Cd   48  --   1.00015209E+02  4.50955372E+01  3.88043565E-02  1.06469684E+01
  27   27   27     Cd   48  --   1.07733778E+02  4.49394078E+01  8.69361500E-01  1.06265800E+01
  28   28   28     Cd   48  --   1.01820797E+02  4.50851447E+01 -5.08961595E+00  1.06133900E+01
  29   29   29     Cd   48  --   1.00741761E+02  4.50080311E+01 -7.07888826E-01  1.06105288E+01
  30   30   30     Pb   82  --   9.98962210E+01  7.51769900E+01 -1.42589417E+00  1.39140987E+01
  31   31   31     Bi   83  --   1.31274247E+02  1.60495632E+02  1.65129845E+01  1.50381024E+01
  32   32   32     Bi   83  --   1.44754471E+02  8.56158862E+01  6.55723001E-01  1.50787139E+01
  33   33   33     Bi   83  --   1.30282449E+02  8.17635780E+01 -5.54989975E+00  1.49678161E+01
  34   34   34     Bi   83  --   1.31153569E+02  7.53950398E+01  5.36153407E-01  1.50167793E+01
  35   35   35     Bi   83  --   8.66625259E+01  9.21990776E+01 -3.88905390E-01  1.44815293E+01
  36   36   36     Bi   83  --   1.38236508E+02  8.29760374E+01  5.26411506E+00  1.50444249E+01
------------------------------------------------------------------------------------------------
  Sum                            3.66076775E+03  1.09837764E+03 -5.95967720E-11  3.28000004E+02
```

critic2 took 8.7 s, reading the grids included, with 16 threads (AMD EPYC).

The basins hold 328.000 of the cell's 328 valence electrons, and fill 542.47 of its 542.47 Å³. An atom's charge is the valence count that the calculation gives it, less the electrons N in its basin. Its radius is that of a sphere of the basin's volume.

The moments are sums of VASP's spin density in soft-edged spheres round the atoms, as large as can be without overlapping (radii O 0.55 Å). They miss the spin between the spheres, so they can lie below VASP's projected moments.

| Site | Atoms | Fractional position | Valence | N | Charge (e) | Volume (Å³) | Radius (Å) | Moment in a sphere (μB) |
| --- | --- | --- | --- | --- | --- | --- | --- | --- |
| Cd1 | 1 | 0.506 0.016 0.544 | 12 | 10.675 | +1.325 | 14.76 | 1.52 | 0.00 |
| Cd2 | 1 | 0.579 0.234 0.798 | 12 | 10.647 | +1.353 | 14.82 | 1.52 | 0.00 |
| Cd3 | 1 | 0.947 0.160 0.420 | 12 | 10.627 | +1.373 | 15.96 | 1.56 | 0.00 |
| Cd4 | 1 | 0.791 0.788 0.089 | 12 | 10.613 | +1.387 | 15.09 | 1.53 | 0.00 |
| Cd5 | 1 | 0.355 0.964 0.229 | 12 | 10.611 | +1.389 | 14.93 | 1.53 | 0.00 |
| Bi1 | 1 | 0.636 0.733 0.772 | 17 | 15.038 | +1.962 | 19.45 | 1.67 | 0.00 |
| Bi2 | 1 | 0.166 0.467 0.934 | 17 | 15.079 | +1.921 | 21.45 | 1.72 | 0.00 |
| Bi3 | 1 | 0.038 0.745 0.394 | 17 | 14.968 | +2.032 | 19.31 | 1.66 | 0.00 |
| Bi4 | 1 | 0.075 0.436 0.653 | 17 | 15.017 | +1.983 | 19.44 | 1.67 | 0.00 |
| Bi5 | 1 | 0.065 0.925 0.661 | 17 | 14.482 | +2.518 | 12.84 | 1.45 | 0.00 |
| Bi6 | 1 | 0.714 0.219 0.090 | 17 | 15.044 | +1.956 | 20.48 | 1.70 | 0.00 |
| Pb | 1 | 0.144 0.016 0.957 | 16 | 13.914 | +2.086 | 14.80 | 1.52 | 0.00 |
| O1 | 1 | 0.755 0.993 0.725 | 6 | 7.168 | -1.168 | 13.31 | 1.47 | 0.00 |
| O2 | 1 | 0.883 0.414 0.781 | 6 | 7.209 | -1.209 | 14.18 | 1.50 | 0.00 |
| O3 | 1 | 0.880 0.217 0.948 | 6 | 7.170 | -1.170 | 13.31 | 1.47 | 0.00 |
| O4 | 1 | 0.246 0.152 0.649 | 6 | 7.175 | -1.175 | 14.01 | 1.50 | 0.00 |
| O5 | 1 | 0.226 0.978 0.385 | 6 | 7.192 | -1.192 | 14.18 | 1.50 | 0.00 |
| O6 | 1 | 0.297 0.916 0.815 | 6 | 7.136 | -1.136 | 14.58 | 1.52 | 0.00 |
| O7 | 1 | 0.366 0.489 0.806 | 6 | 7.225 | -1.225 | 14.15 | 1.50 | 0.00 |
| O8 | 1 | 0.198 0.369 0.244 | 6 | 6.024 | -0.024 | 13.71 | 1.48 | +0.57 |
| O9 | 1 | 0.850 0.924 0.495 | 6 | 7.172 | -1.172 | 12.60 | 1.44 | +0.01 |
| O10 | 1 | 0.529 0.601 0.401 | 6 | 6.078 | -0.078 | 13.56 | 1.48 | +0.53 |
| O11 | 1 | 0.015 0.038 0.116 | 6 | 7.178 | -1.178 | 13.39 | 1.47 | +0.01 |
| O12 | 1 | 0.323 0.409 0.182 | 6 | 6.039 | -0.039 | 13.61 | 1.48 | +0.57 |
| O13 | 1 | 0.898 0.685 0.663 | 6 | 7.196 | -1.196 | 14.07 | 1.50 | 0.00 |
| O14 | 1 | 0.494 0.980 0.067 | 6 | 7.172 | -1.172 | 14.04 | 1.50 | 0.00 |
| O15 | 1 | 0.910 0.787 0.923 | 6 | 7.166 | -1.166 | 14.97 | 1.53 | 0.00 |
| O16 | 1 | 0.295 0.784 0.574 | 6 | 7.173 | -1.173 | 13.98 | 1.49 | 0.00 |
| O17 | 1 | 0.369 0.239 0.946 | 6 | 7.173 | -1.173 | 12.46 | 1.44 | +0.01 |
| O18 | 1 | 0.534 0.502 0.467 | 6 | 5.960 | +0.040 | 13.87 | 1.49 | +0.61 |
| F1 | 1 | 0.707 0.817 0.266 | 7 | 7.773 | -0.773 | 14.58 | 1.52 | 0.00 |
| F2 | 1 | 0.130 0.712 0.202 | 7 | 7.782 | -0.782 | 15.28 | 1.54 | 0.00 |
| F3 | 1 | 0.734 0.254 0.558 | 7 | 7.774 | -0.774 | 14.08 | 1.50 | 0.00 |
| F4 | 1 | 0.027 0.425 0.433 | 7 | 7.785 | -0.785 | 15.60 | 1.55 | +0.01 |
| F5 | 1 | 0.605 0.543 0.037 | 7 | 7.794 | -0.794 | 16.49 | 1.58 | 0.00 |
| F6 | 1 | 0.639 0.177 0.285 | 7 | 7.773 | -0.773 | 15.11 | 1.53 | 0.00 |

For an error bar the charges were found again in r²SCAN with lighter settings: 500 eV, a 2×2×1 mesh, a grid of 72×96×150 points and no rVV10.

```
* Integrated atomic properties
# Integrable properties 1 to 4
# Id   cp   ncp   Name  Z   mult     Volume            Pop             Lap          electrons
  1    1    1      O    8   --   8.96264046E+01  9.11202941E+00  4.23974418E-02  7.16598495E+00
  2    2    2      O    8   --   9.57383924E+01  9.18504412E+00 -4.79181269E-01  7.21064652E+00
  3    3    3      O    8   --   8.99727901E+01  9.19757010E+00  2.63389924E-01  7.17314399E+00
  4    4    4      O    8   --   9.43302878E+01  9.08543092E+00 -4.09687413E-01  7.17412230E+00
  5    5    5      O    8   --   9.58394819E+01  9.18828170E+00 -1.89582535E-01  7.19357966E+00
  6    6    6      O    8   --   9.84043013E+01  9.14932162E+00  1.68111610E-01  7.13594140E+00
  7    7    7      O    8   --   9.55011681E+01  9.29302270E+00 -1.43115691E+00  7.22694056E+00
  8    8    8      O    8   --   9.25493518E+01  7.93404182E+00 -2.00802080E+00  6.02467906E+00
  9    9    9      O    8   --   8.50422636E+01  9.14408958E+00  2.51299856E-01  7.17331617E+00
  10   10   10     O    8   --   9.18198304E+01  8.11553667E+00 -7.77936887E-03  6.08255378E+00
  11   11   11     O    8   --   9.04002778E+01  9.12542028E+00 -9.25902701E-01  7.17996469E+00
  12   12   12     O    8   --   9.18543548E+01  8.04194774E+00  1.08579055E+00  6.03710891E+00
  13   13   13     O    8   --   9.45775626E+01  9.12894157E+00  5.16749665E-01  7.19357958E+00
  14   14   14     O    8   --   9.50817537E+01  9.19752684E+00 -6.61632898E-01  7.17460645E+00
  15   15   15     O    8   --   1.00513831E+02  9.06390540E+00 -6.18857651E-01  7.16509893E+00
  16   16   16     O    8   --   9.43286241E+01  9.21065689E+00  2.13902759E-01  7.17294402E+00
  17   17   17     O    8   --   8.39752292E+01  9.23408460E+00 -5.31826081E-01  7.17344315E+00
  18   18   18     O    8   --   9.39225457E+01  7.96490045E+00  8.59012066E-01  5.95707947E+00
  19   19   19     F    9   --   9.86729413E+01  9.77113946E+00 -7.09328400E-01  7.77523656E+00
  20   20   20     F    9   --   1.02923078E+02  9.66382609E+00 -1.35078208E+00  7.78205417E+00
  21   21   21     F    9   --   9.47291026E+01  9.67905840E+00  1.56045313E+00  7.77433062E+00
  22   22   22     F    9   --   1.04903553E+02  1.00074099E+01  1.84786460E+00  7.78429948E+00
  23   23   23     F    9   --   1.10946979E+02  9.70162359E+00 -3.94647183E-01  7.79401749E+00
  24   24   24     F    9   --   1.01866523E+02  1.00464907E+01  6.23942271E-01  7.77377575E+00
  25   25   25     Cd   48  --   1.00360163E+02  4.36431582E+01 -4.11737661E-01  1.06774527E+01
  26   26   26     Cd   48  --   1.00116585E+02  4.42554001E+01 -1.22372901E+00  1.06456989E+01
  27   27   27     Cd   48  --   1.07317977E+02  4.56775516E+01  1.97841065E-01  1.06232664E+01
  28   28   28     Cd   48  --   1.01500738E+02  4.46648697E+01  1.27248429E+00  1.06102470E+01
  29   29   29     Cd   48  --   1.01154950E+02  4.38314946E+01  1.28160839E+00  1.06100114E+01
  30   30   30     Pb   82  --   1.00102477E+02  7.27659835E+01  8.92781869E-01  1.39131295E+01
  31   31   31     Bi   83  --   1.31609659E+02  7.76934234E+01 -6.73984543E-01  1.50376373E+01
  32   32   32     Bi   83  --   1.44707890E+02  9.78525358E+01  1.17052012E+00  1.50765543E+01
  33   33   33     Bi   83  --   1.30012576E+02  7.41804603E+01  1.32135192E+00  1.49650472E+01
  34   34   34     Bi   83  --   1.30800798E+02  7.88336755E+01 -1.10710226E+00  1.50145830E+01
  35   35   35     Bi   83  --   8.70140942E+01  7.67936734E+01  1.56817405E-02  1.44842307E+01
  36   36   36     Bi   83  --   1.38549213E+02  7.41956019E+01 -4.50244499E-01  1.50436958E+01
------------------------------------------------------------------------------------------------
  Sum                            3.66076775E+03  9.93629129E+02 -2.08225659E-11  3.28000002E+02
```

critic2 took 3.4 s, reading the grids included, with 16 threads (AMD EPYC).

Then they were found with those settings in the hybrid HSE06.

```
       N       E                     dE             d eps       ncg     rms          rms(c)
DAV:   1    -0.226673475874E+03   -0.22667E+03   -0.57462E+00  4312   0.219E+01    0.241E+00
DAV:   2    -0.226754872251E+03   -0.81396E-01   -0.79923E-01  4568   0.598E+00    0.245E+00
DAV:   3    -0.226739809538E+03    0.15063E-01   -0.83357E-02  4404   0.282E+00    0.170E+00
DAV:   4    -0.226732276071E+03    0.75335E-02   -0.26264E-02  4348   0.166E+00    0.128E+00
DAV:   5    -0.226729082335E+03    0.31937E-02   -0.61207E-03  2444   0.880E-01    0.939E-01
DAV:   6    -0.226727684339E+03    0.13980E-02   -0.38410E-03  2788   0.519E-01    0.689E-01
DAV:   7    -0.226727083256E+03    0.60108E-03   -0.14643E-03  2000   0.342E-01    0.512E-01
DAV:   8    -0.226726798607E+03    0.28465E-03   -0.79465E-04  1716   0.242E-01    0.384E-01
DAV:   9    -0.226726673145E+03    0.12546E-03   -0.54198E-04  1624   0.194E-01    0.290E-01
DAV:  10    -0.226726628320E+03    0.44825E-04   -0.49026E-04  1608   0.159E-01    0.219E-01
DAV:  11    -0.226726618682E+03    0.96375E-05   -0.37722E-04  1552   0.145E-01    0.166E-01
DAV:  12    -0.226726623825E+03   -0.51423E-05   -0.29551E-04  1540   0.123E-01    0.126E-01
DAV:  13    -0.226726634020E+03   -0.10195E-04   -0.23005E-04  1528   0.115E-01    0.952E-02
DAV:  14    -0.226726646104E+03   -0.12084E-04   -0.18420E-04  1528   0.925E-02
   1 F= -.22672665E+03 E0= -.22672665E+03  d E =-.277433E-44  mag=     4.0000
```

```
* Integrated atomic properties
# Integrable properties 1 to 4
# Id   cp   ncp   Name  Z   mult     Volume            Pop             Lap          electrons
  1    1    1      O    8   --   9.02284838E+01  9.12985836E+00  8.35485557E-02  7.18357356E+00
  2    2    2      O    8   --   9.63456884E+01  9.20574476E+00 -6.21724364E-01  7.23162240E+00
  3    3    3      O    8   --   9.07920411E+01  9.22116503E+00  2.34877759E-01  7.19681140E+00
  4    4    4      O    8   --   9.50531208E+01  9.10488496E+00 -5.19046092E-01  7.19317012E+00
  5    5    5      O    8   --   9.66131292E+01  9.20658606E+00 -1.52231675E-01  7.21172457E+00
  6    6    6      O    8   --   9.92230450E+01  9.17080370E+00  1.01295168E-01  7.15730957E+00
  7    7    7      O    8   --   9.63251206E+01  9.31780655E+00 -1.86872295E+00  7.25183396E+00
  8    8    8      O    8   --   9.27378092E+01  7.92821294E+00 -1.96571832E+00  6.01892569E+00
  9    9    9      O    8   --   8.55544809E+01  9.16361154E+00  2.36046771E-01  7.19268067E+00
  10   10   10     O    8   --   9.21124940E+01  8.11510182E+00  5.66267792E-02  6.08187991E+00
  11   11   11     O    8   --   9.12470702E+01  9.15009607E+00 -8.37789705E-01  7.20479743E+00
  12   12   12     O    8   --   9.19512222E+01  8.03506361E+00  1.20721766E+00  6.03058641E+00
  13   13   13     O    8   --   9.50624547E+01  9.14902140E+00  5.45297739E-01  7.21379347E+00
  14   14   14     O    8   --   9.60352333E+01  9.21943887E+00 -6.47405469E-01  7.19655980E+00
  15   15   15     O    8   --   1.01544322E+02  9.08832157E+00 -5.64131267E-01  7.18951341E+00
  16   16   16     O    8   --   9.49539162E+01  9.23228299E+00  2.03220754E-01  7.19445867E+00
  17   17   17     O    8   --   8.46913713E+01  9.25846605E+00 -4.69327968E-01  7.19802698E+00
  18   18   18     O    8   --   9.40635869E+01  7.95761509E+00  7.84615245E-01  5.95010798E+00
  19   19   19     F    9   --   9.91445744E+01  9.78444378E+00 -7.59122359E-01  7.78836510E+00
  20   20   20     F    9   --   1.03456358E+02  9.67899420E+00 -1.04624112E+00  7.79710925E+00
  21   21   21     F    9   --   9.52233712E+01  9.69348370E+00  1.56060392E+00  7.78857727E+00
  22   22   22     F    9   --   1.05390528E+02  1.00250107E+01  1.66560527E+00  7.80190114E+00
  23   23   23     F    9   --   1.11526968E+02  9.71670586E+00 -1.97931244E-01  7.80923891E+00
  24   24   24     F    9   --   1.02310392E+02  1.00594304E+01  6.44421582E-01  7.78661977E+00
  25   25   25     Cd   48  --   9.93715368E+01  4.36255547E+01 -4.63058206E-01  1.06598124E+01
  26   26   26     Cd   48  --   9.91145347E+01  4.42368362E+01 -9.93723075E-01  1.06273141E+01
  27   27   27     Cd   48  --   1.06030912E+02  4.56538470E+01  9.94695696E-02  1.05993264E+01
  28   28   28     Cd   48  --   1.00306429E+02  4.46452700E+01  1.20286053E+00  1.05905497E+01
  29   29   29     Cd   48  --   1.00054409E+02  4.38126250E+01  1.27534470E+00  1.05909780E+01
  30   30   30     Pb   82  --   9.77619652E+01  7.27127237E+01  7.43602783E-01  1.38604062E+01
  31   31   31     Bi   83  --   1.30285181E+02  7.76506217E+01 -8.20064598E-01  1.49947478E+01
  32   32   32     Bi   83  --   1.43729626E+02  9.78161119E+01  1.13012365E+00  1.50403707E+01
  33   33   33     Bi   83  --   1.28862773E+02  7.41422661E+01  1.07555085E+00  1.49265483E+01
  34   34   34     Bi   83  --   1.29754092E+02  7.87981962E+01 -6.82405616E-01  1.49792198E+01
  35   35   35     Bi   83  --   8.63646985E+01  7.67626093E+01  3.89770413E-02  1.44531542E+01
  36   36   36     Bi   83  --   1.37544808E+02  7.41606506E+01 -2.80662318E-01  1.50083869E+01
------------------------------------------------------------------------------------------------
  Sum                            3.66076775E+03  9.93629462E+02 -3.01725311E-12  3.28000002E+02
```

The error bar is the root of the sum of the squares of the two changes in each element's mean. It covers the settings and the choice between these two functionals, and not the choice of how to divide space.

| Element | First run (e) | Lighter settings (e) | HSE06 (e) | ± |
| --- | --- | --- | --- | --- |
| Cd | +1.365 | +1.367 | +1.386 | 0.020 |
| Bi | +2.062 | +2.063 | +2.100 | 0.037 |
| Pb | +2.086 | +2.087 | +2.140 | 0.053 |
| O | -0.923 | -0.923 | -0.939 | 0.016 |
| F | -0.780 | -0.781 | -0.795 | 0.015 |

Hirshfeld's rule divides space otherwise. It shares the density at each point among the atoms in proportion to their free, neutral densities, and usually gives smaller charges. Here it was applied to the smooth valence density of the first run.

```
* Integrated atomic properties
# Integrable properties 1 to 4
# Id   cp   ncp   Name  Z   mult     Volume            Pop             Lap          electrons
  1    1    1      O    8   --   5.70038134E+01  8.30599992E+00 -2.25913438E+00  6.33690600E+00
  2    2    2      O    8   --   5.88125975E+01  8.32818717E+00 -2.27906670E+00  6.36432736E+00
  3    3    3      O    8   --   5.62492042E+01  8.32179633E+00 -2.27392755E+00  6.34274551E+00
  4    4    4      O    8   --   5.86093498E+01  8.35117295E+00 -2.22606915E+00  6.35135244E+00
  5    5    5      O    8   --   5.83045526E+01  8.39706654E+00 -2.13821857E+00  6.35963457E+00
  6    6    6      O    8   --   6.13786645E+01  8.38419847E+00 -2.21300272E+00  6.34341741E+00
  7    7    7      O    8   --   5.85872606E+01  8.37069392E+00 -2.34459228E+00  6.36765919E+00
  8    8    8      O    8   --   8.38776126E+01  8.02572374E+00 -3.14261332E-01  5.96044460E+00
  9    9    9      O    8   --   5.54560764E+01  8.46230116E+00 -2.26026590E+00  6.33708451E+00
  10   10   10     O    8   --   8.19230769E+01  8.02325141E+00 -4.53950301E-01  5.97572429E+00
  11   11   11     O    8   --   5.75860850E+01  8.36602169E+00 -2.17088987E+00  6.36881197E+00
  12   12   12     O    8   --   8.27584374E+01  8.01840386E+00 -3.88154829E-01  5.95723608E+00
  13   13   13     O    8   --   5.91461609E+01  8.36272169E+00 -2.36881579E+00  6.34624219E+00
  14   14   14     O    8   --   5.78386653E+01  8.32486844E+00 -2.20773980E+00  6.34705126E+00
  15   15   15     O    8   --   6.10138098E+01  8.36005033E+00 -2.20758555E+00  6.35566072E+00
  16   16   16     O    8   --   6.13729131E+01  8.34462059E+00 -2.17313112E+00  6.36837924E+00
  17   17   17     O    8   --   5.40839338E+01  8.29647231E+00 -2.31930420E+00  6.33574947E+00
  18   18   18     O    8   --   8.86292050E+01  7.96651141E+00 -1.43242923E-01  5.94047052E+00
  19   19   19     F    9   --   6.52312224E+01  9.28633185E+00 -2.04822110E+00  7.26948546E+00
  20   20   20     F    9   --   6.87654033E+01  9.22616452E+00 -1.87446293E+00  7.30755237E+00
  21   21   21     F    9   --   6.36598513E+01  9.20204877E+00 -2.01889953E+00  7.27373782E+00
  22   22   22     F    9   --   7.07019298E+01  9.57062943E+00 -1.78943485E+00  7.33638487E+00
  23   23   23     F    9   --   7.01881915E+01  9.26760557E+00 -1.91591048E+00  7.31302474E+00
  24   24   24     F    9   --   6.84199316E+01  9.32925277E+00 -1.90441385E+00  7.29575725E+00
  25   25   25     Cd   48  --   1.44150456E+02  4.60035597E+01  2.44700535E+00  1.15605920E+01
  26   26   26     Cd   48  --   1.43154778E+02  4.59636215E+01  2.36442929E+00  1.15304990E+01
  27   27   27     Cd   48  --   1.60716899E+02  4.58077725E+01  2.89661467E+00  1.15089162E+01
  28   28   28     Cd   48  --   1.58522336E+02  4.59930307E+01  2.91358754E+00  1.15360346E+01
  29   29   29     Cd   48  --   1.54645428E+02  4.59256697E+01  2.98349718E+00  1.15423707E+01
  30   30   30     Pb   82  --   1.66401556E+02  7.66997768E+01  4.27877640E+00  1.54480149E+01
  31   31   31     Bi   83  --   1.98207195E+02  1.61806690E+02  3.87709274E+00  1.63554255E+01
  32   32   32     Bi   83  --   2.09511667E+02  8.69218251E+01  3.99148364E+00  1.63913416E+01
  33   33   33     Bi   83  --   2.06089626E+02  8.31600194E+01  4.80286677E+00  1.63689316E+01
  34   34   34     Bi   83  --   1.99893886E+02  7.67773196E+01  4.35105561E+00  1.64055636E+01
  35   35   35     Bi   83  --   1.52042109E+02  9.40966468E+01  5.08694221E+00  1.63934220E+01
  36   36   36     Bi   83  --   2.07833862E+02  8.43296136E+01  4.29934431E+00  1.64040528E+01
------------------------------------------------------------------------------------------------
  Sum                            3.66076775E+03  1.09837764E+03  5.82992943E-09  3.28000004E+02
```

critic2 took 12.1 s, reading the grids included, with 16 threads (AMD EPYC).

| Element | Valence | Mean N | Hirshfeld charge (e) | Bader charge (e) |
| --- | --- | --- | --- | --- |
| Cd | 12 | 11.536 | +0.464 | +1.365 |
| Bi | 17 | 16.386 | +0.614 | +2.062 |
| Pb | 16 | 15.448 | +0.552 | +2.086 |
| O | 6 | 6.264 | -0.264 | -0.923 |
| F | 7 | 7.299 | -0.299 | -0.780 |

The nominal charges are oxidation states that were assumed with the composition, and not calculated, so they need not be this structure's. Against them the mean Bader charges are Cd +1.37 for +2 (68%), Bi +2.06 for +5 (41%), Pb +2.09 for +2 (104%), O -0.92 for -2 (46%) and F -0.78 for -1 (78%).

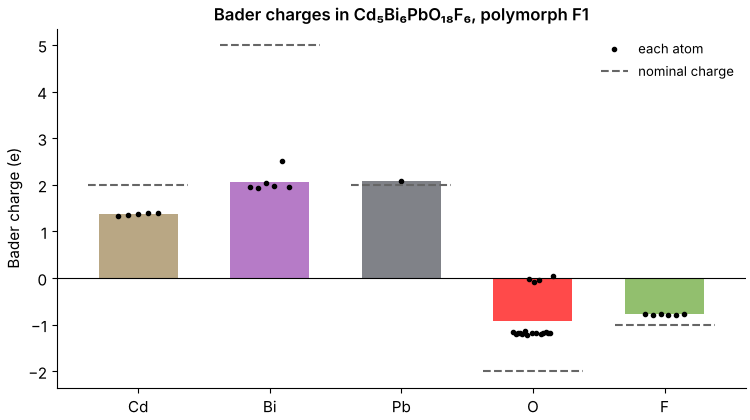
Ordering F1-6 (P1). The Bader charge of each atom (dots) and each element's mean (bars), with the assumed nominal charges (dashed).

Neighbours are pairs with no third atom in the sphere that they span, and within 1.2 times either atom's nearest distance, with each distance scaled by the two covalent radii. A contact with under a fifth of the density of the densest one between the same elements is left out, as is one whose line dips twice. Along each pair's straight line the density of all electrons was interpolated, and its least value found. That lies close to the bond critical point of an unbent bond. It is low where closed shells touch, and higher where electrons are shared. Its place divides the distance into two radii.

| Pair | Distance (Å) | In the cell | Least density (e/Å³) | First radius (Å) | Second radius (Å) |
| --- | --- | --- | --- | --- | --- |
| O10–O18 | 1.209 | 1 | 3.724 | 0.60 | 0.60 |
| O12–O8 | 1.210 | 1 | 3.716 | 0.60 | 0.60 |
| Pb–O15 | 2.172 | 1 | 0.622 | 1.15 | 1.02 |
| Pb–O14 | 2.193 | 1 | 0.591 | 1.16 | 1.03 |
| Pb–O6 | 2.195 | 1 | 0.587 | 1.16 | 1.03 |
| Pb–O3 | 2.197 | 1 | 0.589 | 1.16 | 1.03 |
| Pb–O17 | 2.202 | 1 | 0.584 | 1.17 | 1.03 |
| Pb–O11 | 2.239 | 1 | 0.547 | 1.19 | 1.05 |
| Bi5–O16 | 2.097 | 1 | 0.770 | 1.11 | 0.99 |
| Bi5–O6 | 2.100 | 1 | 0.753 | 1.11 | 0.99 |
| Bi5–O4 | 2.104 | 1 | 0.750 | 1.12 | 0.99 |
| Bi5–O1 | 2.107 | 1 | 0.746 | 1.12 | 0.99 |
| Bi5–O13 | 2.122 | 1 | 0.713 | 1.12 | 1.00 |
| Bi4–O2 | 2.126 | 1 | 0.712 | 1.13 | 1.00 |
| Bi3–O5 | 2.153 | 1 | 0.674 | 1.14 | 1.01 |
| Bi2–O7 | 2.158 | 1 | 0.662 | 1.14 | 1.01 |
| Bi1–O15 | 2.159 | 1 | 0.651 | 1.14 | 1.01 |
| Bi2–O17 | 2.168 | 1 | 0.643 | 1.15 | 1.02 |
| Bi6–O3 | 2.170 | 1 | 0.642 | 1.15 | 1.02 |
| Bi5–O9 | 2.174 | 1 | 0.647 | 1.15 | 1.02 |
| Bi1–O13 | 2.209 | 1 | 0.584 | 1.17 | 1.04 |
| Bi6–O14 | 2.209 | 1 | 0.593 | 1.17 | 1.04 |
| Bi3–O9 | 2.210 | 1 | 0.584 | 1.17 | 1.04 |
| Bi2–O2 | 2.212 | 1 | 0.590 | 1.17 | 1.04 |
| Bi4–O7 | 2.229 | 1 | 0.566 | 1.18 | 1.05 |
| Bi4–O13 | 2.235 | 1 | 0.541 | 1.18 | 1.05 |
| Bi6–O11 | 2.240 | 1 | 0.548 | 1.19 | 1.05 |
| Bi1–O1 | 2.354 | 1 | 0.434 | 1.25 | 1.11 |
| Bi6–O17 | 2.370 | 1 | 0.409 | 1.26 | 1.11 |
| Bi3–O16 | 2.393 | 1 | 0.402 | 1.27 | 1.12 |
| Bi4–O4 | 2.473 | 1 | 0.329 | 1.31 | 1.16 |
| Bi1–O6 | 2.518 | 1 | 0.299 | 1.33 | 1.18 |
| Bi1–O7 | 2.582 | 1 | 0.269 | 1.37 | 1.21 |
| Bi2–O3 | 2.585 | 1 | 0.256 | 1.34 | 1.24 |
| Cd5–O5 | 2.207 | 1 | 0.466 | 1.15 | 1.06 |
| Cd3–O5 | 2.219 | 1 | 0.457 | 1.15 | 1.07 |
| Cd1–O9 | 2.242 | 1 | 0.423 | 1.17 | 1.08 |
| Cd1–O5 | 2.247 | 1 | 0.430 | 1.17 | 1.08 |
| Cd5–O11 | 2.253 | 1 | 0.413 | 1.17 | 1.08 |
| Cd2–O3 | 2.265 | 1 | 0.403 | 1.18 | 1.09 |
| Cd2–O2 | 2.273 | 1 | 0.391 | 1.18 | 1.09 |
| Cd4–O14 | 2.278 | 1 | 0.389 | 1.18 | 1.09 |
| Cd4–O11 | 2.293 | 1 | 0.391 | 1.19 | 1.10 |
| Cd1–O16 | 2.295 | 1 | 0.393 | 1.19 | 1.10 |
| Cd4–O15 | 2.312 | 1 | 0.367 | 1.20 | 1.11 |
| Cd3–O9 | 2.320 | 1 | 0.365 | 1.21 | 1.11 |
| Cd5–O14 | 2.330 | 1 | 0.357 | 1.21 | 1.12 |
| Cd2–O1 | 2.348 | 1 | 0.327 | 1.22 | 1.13 |
| Cd1–O4 | 2.352 | 1 | 0.342 | 1.22 | 1.13 |
| Cd2–O4 | 2.363 | 1 | 0.330 | 1.23 | 1.13 |
| Cd2–O7 | 2.373 | 1 | 0.321 | 1.23 | 1.14 |
| Cd2–O17 | 2.384 | 1 | 0.308 | 1.24 | 1.14 |
| Cd1–O1 | 2.443 | 1 | 0.282 | 1.27 | 1.17 |
| Cd3–F4 | 2.137 | 1 | 0.485 | 1.13 | 1.00 |
| Cd4–F5 | 2.161 | 1 | 0.456 | 1.15 | 1.02 |
| Cd3–F6 | 2.162 | 1 | 0.450 | 1.15 | 1.02 |
| Cd1–F3 | 2.240 | 1 | 0.373 | 1.19 | 1.05 |
| Cd5–F6 | 2.248 | 1 | 0.369 | 1.19 | 1.06 |
| Cd4–F2 | 2.265 | 1 | 0.356 | 1.18 | 1.09 |
| Cd5–F2 | 2.306 | 1 | 0.325 | 1.22 | 1.08 |
| Cd5–F1 | 2.307 | 1 | 0.314 | 1.22 | 1.08 |
| Cd4–F1 | 2.348 | 1 | 0.290 | 1.24 | 1.10 |
| Cd3–F3 | 2.350 | 1 | 0.291 | 1.22 | 1.13 |
| Bi3–F1 | 2.314 | 1 | 0.398 | 1.25 | 1.06 |
| Bi4–F3 | 2.392 | 1 | 0.335 | 1.29 | 1.10 |
| Bi3–F2 | 2.542 | 1 | 0.247 | 1.37 | 1.17 |
| Bi2–F5 | 2.545 | 1 | 0.238 | 1.37 | 1.17 |
| Bi6–F6 | 2.626 | 1 | 0.209 | 1.42 | 1.21 |

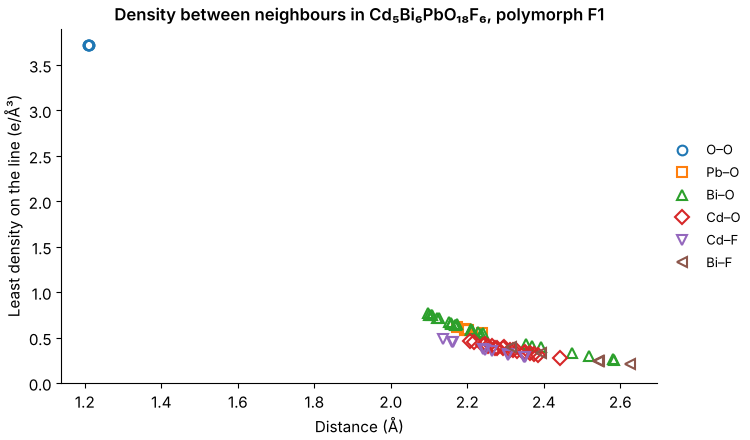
Ordering F1-6 (P1). The least electron density on the straight line between each pair of neighbours, against their distance.

This is the density in e/Å³ along the densest contact of each pair of elements, against the share of the way from the first atom to the second.

| Share | O–O, 1.21 Å | Pb–O, 2.17 Å | Bi–O, 2.10 Å | Cd–O, 2.21 Å | Cd–F, 2.14 Å | Bi–F, 2.31 Å |
| --- | --- | --- | --- | --- | --- | --- |
| 0.15 | 15.1 | 52.9 | 59.9 | 24.7 | 26.6 | 40.9 |
| 0.20 | 7.22 | 20.9 | 23.6 | 16.1 | 17.1 | 18 |
| 0.25 | 5.6 | 10.8 | 12.4 | 8.85 | 9.81 | 8.61 |
| 0.30 | 4.92 | 5.34 | 6.12 | 4.28 | 4.9 | 3.95 |
| 0.35 | 4.41 | 2.64 | 3.02 | 2.04 | 2.37 | 1.89 |
| 0.40 | 4.03 | 1.41 | 1.62 | 1.04 | 1.2 | 0.986 |
| 0.45 | 3.8 | 0.861 | 1.02 | 0.618 | 0.692 | 0.589 |
| 0.50 | 3.72 | 0.653 | 0.798 | 0.475 | 0.505 | 0.427 |
| 0.55 | 3.8 | 0.63 | 0.782 | 0.49 | 0.502 | 0.402 |
| 0.60 | 4.03 | 0.745 | 0.916 | 0.633 | 0.647 | 0.496 |
| 0.65 | 4.4 | 1.03 | 1.23 | 0.942 | 0.998 | 0.749 |
| 0.70 | 4.91 | 1.56 | 1.79 | 1.5 | 1.68 | 1.28 |
| 0.75 | 5.59 | 2.44 | 2.69 | 2.44 | 2.9 | 2.32 |
| 0.80 | 7.21 | 3.79 | 4.04 | 3.93 | 5.06 | 4.27 |
| 0.85 | 15.1 | 5.59 | 5.77 | 5.95 | 8.4 | 7.6 |

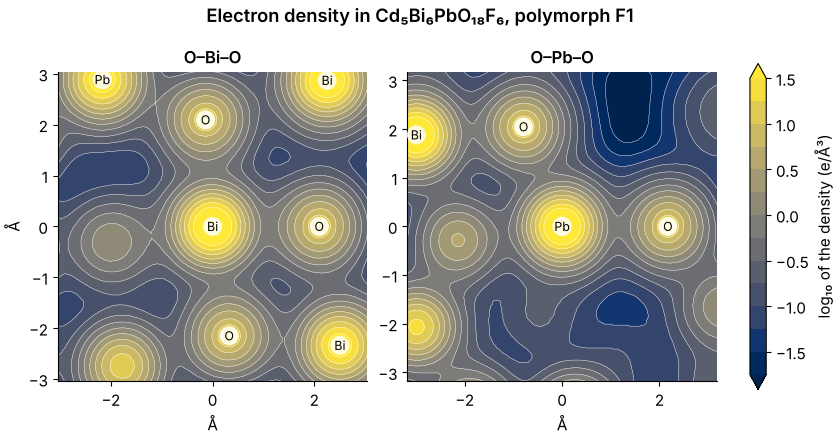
Ordering F1-6 (P1). The density of all electrons in planes through O–Bi–O and O–Pb–O, with contours a quarter of a decade apart. Atoms within 0.35 Å of a plane are labelled.

The electron localisation function, ELF, is near 1 where electrons pair, 0.5 in a uniform gas, and near 0 between closed shells. It was found from the smooth valence orbitals, as the mean of the two spins', on a grid of 36×48×80 points, so it is only qualitative near a nucleus, and means nothing inside the cores. These are its values along the same lines.

| Share | O–O | Pb–O | Bi–O | Cd–O | Cd–F | Bi–F |
| --- | --- | --- | --- | --- | --- | --- |
| 0.25 | 0.47 | 0.17 | 0.20 | 0.06 | 0.04 | 0.19 |
| 0.30 | 0.59 | 0.16 | 0.20 | 0.13 | 0.10 | 0.25 |
| 0.35 | 0.69 | 0.24 | 0.27 | 0.20 | 0.17 | 0.35 |
| 0.40 | 0.76 | 0.32 | 0.34 | 0.21 | 0.19 | 0.38 |
| 0.45 | 0.80 | 0.32 | 0.33 | 0.17 | 0.16 | 0.27 |
| 0.50 | 0.82 | 0.28 | 0.31 | 0.14 | 0.12 | 0.16 |
| 0.55 | 0.80 | 0.32 | 0.38 | 0.24 | 0.17 | 0.16 |
| 0.60 | 0.76 | 0.50 | 0.55 | 0.51 | 0.38 | 0.32 |
| 0.65 | 0.69 | 0.69 | 0.72 | 0.75 | 0.66 | 0.58 |
| 0.70 | 0.59 | 0.79 | 0.79 | 0.84 | 0.79 | 0.76 |
| 0.75 | 0.48 | 0.80 | 0.79 | 0.85 | 0.81 | 0.82 |

| Pair | Mean ELF where the density is least |
| --- | --- |
| O–O | 0.82 |
| Pb–O | 0.27 |
| Bi–O | 0.26 |
| Cd–O | 0.13 |
| Cd–F | 0.10 |
| Bi–F | 0.12 |

Its maxima above 0.6 that lie over 0.45 Å from every nucleus mark bonding pairs, lone pairs, or the closed outer shell of an anion or a cation. One this close to a heavy atom can lie inside its core. In a void with almost no density the function is unreliable. Those over 0.5 Å beyond the nearest atom's covalent radius aren't listed. This is the highest beside each site.

| Nearest site | ELF | Fractional position | Distance (Å) | Next nearest | Its distance (Å) |
| --- | --- | --- | --- | --- | --- |
| O18 | 0.90 | 0.528 0.521 0.512 | 0.58 | O10 | 1.61 |
| O8 | 0.90 | 0.222 0.312 0.275 | 0.63 | O12 | 1.66 |
| O12 | 0.90 | 0.417 0.458 0.200 | 0.64 | O8 | 1.63 |
| O10 | 0.90 | 0.611 0.625 0.388 | 0.56 | O18 | 1.60 |
| O6 | 0.88 | 0.361 0.979 0.812 | 0.62 | Bi5 | 2.23 |
| O15 | 0.88 | 0.972 0.729 0.912 | 0.60 | Bi1 | 2.29 |
| O13 | 0.87 | 0.833 0.667 0.612 | 0.66 | Bi4 | 2.35 |
| O16 | 0.87 | 0.333 0.729 0.600 | 0.60 | Bi5 | 2.35 |
| O1 | 0.87 | 0.778 0.042 0.762 | 0.56 | Cd2 | 1.97 |
| O2 | 0.87 | 0.833 0.479 0.788 | 0.60 | Bi1 | 2.33 |
| O9 | 0.87 | 0.750 0.896 0.500 | 0.62 | Cd1 | 1.82 |
| O7 | 0.86 | 0.444 0.542 0.812 | 0.59 | Bi1 | 2.03 |
| O17 | 0.86 | 0.389 0.229 0.900 | 0.61 | Cd2 | 1.82 |
| O4 | 0.86 | 0.194 0.188 0.612 | 0.60 | Bi4 | 2.14 |
| O3 | 0.86 | 0.806 0.229 0.912 | 0.56 | Cd2 | 1.71 |
| O14 | 0.86 | 0.472 0.979 0.112 | 0.60 | Cd5 | 1.73 |
| O11 | 0.86 | 0.083 0.083 0.150 | 0.59 | Cd5 | 1.96 |
| O5 | 0.86 | 0.278 0.979 0.350 | 0.57 | Cd5 | 1.65 |
| F6 | 0.85 | 0.583 0.229 0.300 | 0.56 | Cd3 | 2.38 |
| F3 | 0.85 | 0.667 0.292 0.538 | 0.53 | O18 | 2.08 |
| F2 | 0.85 | 0.194 0.667 0.188 | 0.56 | O12 | 2.19 |
| F5 | 0.85 | 0.639 0.521 0.000 | 0.55 | Cd4 | 2.34 |
| F1 | 0.85 | 0.667 0.750 0.262 | 0.57 | Bi3 | 2.37 |
| F4 | 0.85 | 0.111 0.438 0.425 | 0.51 | O18 | 2.35 |
| Bi2 | 0.69 | 0.083 0.521 0.038 | 1.48 | O12 | 2.31 |
| Bi6 | 0.68 | 0.778 0.375 0.175 | 1.52 | O8 | 2.33 |
| Bi4 | 0.65 | 0.278 0.438 0.600 | 1.43 | F4 | 2.25 |

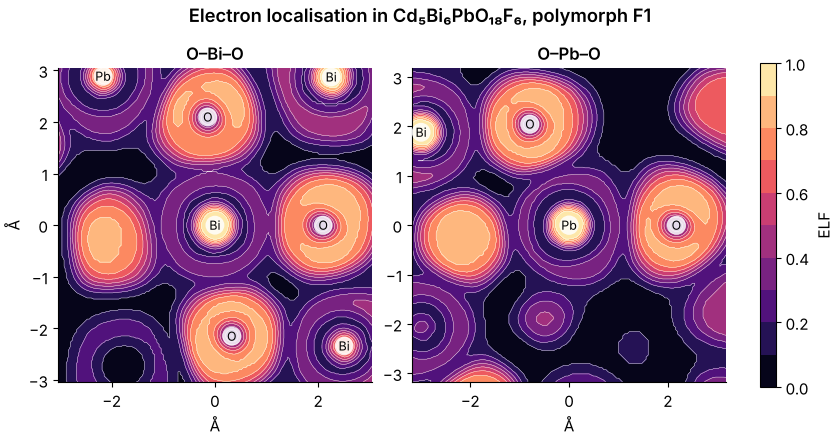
Ordering F1-6 (P1). The electron localisation function of the valence electrons in planes through O–Bi–O and O–Pb–O. Atoms within 0.35 Å of a plane are labelled, and values inside their cores mean nothing. Any specks or ragged edges where the density is low are numerical noise.

VASP averages an electron's electrostatic energy in the smooth density over a small sphere round each nucleus. Between atoms of one element, a lower energy tends to bind the core electrons more tightly. It isn't a core level, which also feels exchange and correlation, and the true shape of the atom's own shells inside its sphere. So calculated core levels can split by more or less. These are VASP's values in eV, with the atoms in order of atomic number.

```
 average (electrostatic) potential at core
       1-120.8230       2-120.2984       3-120.6340       4-120.7475       5-120.6545
       6-120.7698       7-120.3390       8-124.8849       9-120.9185      10-124.6971
      11-120.3700      12-124.8970      13-120.6725      14-120.7490      15-120.7274
      16-120.5118      17-120.7266      18-124.7084      19-118.9221      20-118.4610
      21-118.8341      22-118.1156      23-118.2893      24-118.6476      25 -72.8279
      26 -72.6397      27 -73.0313      28 -72.5881      29 -72.6109      30 -57.8246
      31 -63.6072      32 -63.5001      33 -63.7738      34 -63.3339      35 -63.7362
      36 -63.5413
```

| Site | Energy at the core (eV) | Below the element's mean (eV) | Madelung potential of the Bader charges (V) | Of the nominal charges (V) |
| --- | --- | --- | --- | --- |
| Cd1 | -72.828 | +0.09 | -14.01 | -20.43 |
| Cd2 | -72.640 | -0.10 | -16.26 | -14.19 |
| Cd3 | -73.031 | +0.29 | -13.78 | -26.22 |
| Cd4 | -72.588 | -0.15 | -14.76 | -22.63 |
| Cd5 | -72.611 | -0.13 | -14.87 | -31.05 |
| Bi1 | -63.607 | +0.03 | -18.74 | -30.33 |
| Bi2 | -63.500 | -0.08 | -18.65 | -34.29 |
| Bi3 | -63.774 | +0.19 | -17.99 | -49.13 |
| Bi4 | -63.334 | -0.25 | -18.95 | -33.06 |
| Bi5 | -63.736 | +0.15 | -24.72 | -38.06 |
| Bi6 | -63.541 | -0.04 | -18.16 | -47.46 |
| Pb | -57.825 | 0.00 | -21.58 | -23.43 |
| O1 | -120.823 | -0.74 | +12.87 | +33.21 |
| O2 | -120.298 | -1.26 | +11.68 | +37.67 |
| O3 | -120.634 | -0.93 | +12.24 | +26.47 |
| O4 | -120.748 | -0.82 | +13.56 | +32.61 |
| O5 | -120.654 | -0.91 | +13.75 | +17.73 |
| O6 | -120.770 | -0.79 | +12.77 | +32.30 |
| O7 | -120.339 | -1.22 | +12.63 | +40.25 |
| O8 | -124.885 | +3.32 | -0.51 | -14.82 |
| O9 | -120.918 | -0.64 | +14.03 | +25.19 |
| O10 | -124.697 | +3.13 | -0.03 | -12.51 |
| O11 | -120.370 | -1.19 | +13.08 | +15.34 |
| O12 | -124.897 | +3.33 | -0.14 | -10.82 |
| O13 | -120.672 | -0.89 | +13.78 | +36.80 |
| O14 | -120.749 | -0.81 | +12.91 | +19.34 |
| O15 | -120.727 | -0.84 | +12.92 | +30.50 |
| O16 | -120.512 | -1.05 | +13.76 | +28.55 |
| O17 | -120.727 | -0.84 | +12.31 | +27.37 |
| O18 | -124.708 | +3.15 | -2.38 | -10.34 |
| F1 | -118.922 | +0.38 | +7.99 | +3.89 |
| F2 | -118.461 | -0.08 | +8.14 | +1.59 |
| F3 | -118.834 | +0.29 | +7.60 | +11.40 |
| F4 | -118.116 | -0.43 | +8.45 | +0.55 |
| F5 | -118.289 | -0.26 | +7.60 | +13.74 |
| F6 | -118.648 | +0.10 | +8.00 | -2.02 |

The Madelung potentials are Ewald sums over point charges at the other nuclei. A higher one binds electrons more tightly, but it leaves out the atom's own charge and the shapes of its neighbours, so it need not follow small shifts. Their energy, E = ½ Σ qV, is -8.92 eV per atom with the Bader charges and -30.23 with the nominal ones.

### Means over the orderings

The weights are scaled to add to one: 0.597 and 0.403. The spread is the weighted standard deviation.

| Element | Bader charge (e) | Spread between orderings (e) | Volume (Å³) |
| --- | --- | --- | --- |
| Cd | +1.362 | 0.003 | 15.11 |
| Bi | +2.061 | 0.001 | 19.06 |
| Pb | +2.088 | 0.001 | 14.67 |
| O | -0.921 | 0.001 | 13.83 |
| F | -0.780 | 0.000 | 15.25 |

| Pair | Distance (Å) | Least density (e/Å³) | Orderings that have it |
| --- | --- | --- | --- |
| O–O | 1.209 | 3.729 | F1-1 (P1) and F1-6 (P1) |
| Bi–O | 2.213 | 0.602 | F1-1 (P1) and F1-6 (P1) |
| Pb–O | 2.198 | 0.590 | F1-1 (P1) and F1-6 (P1) |
| Cd–O | 2.305 | 0.380 | F1-1 (P1) and F1-6 (P1) |
| Cd–F | 2.263 | 0.363 | F1-1 (P1) and F1-6 (P1) |
| Bi–F | 2.441 | 0.315 | F1-1 (P1) and F1-6 (P1) |
| Bi–Bi | 3.605 | 0.073 | F1-1 (P1) |

## Elastic constants of Cd5Bi6PbO18F6, polymorph F1

The elastic tensor says how hard the crystal is to deform in each way, and so whether it is mechanically stable, how stiff a polycrystal or a film of it would be, and how fast sound travels in it. It is found here by straining the cell a little, relaxing the atoms and reading the stress.

This polymorph has several orderings, and the values are for one of them: F1-1, 36 atoms in P1, standing for 60% of the weight at 300 K.

### The set-up

The calculations are in VASP, with the projector augmented-wave method, plane waves up to 600 eV and r²SCAN+rVV10. The cell has 36 atoms, and its k-mesh is 4×3×2, centred on Γ. There is no spin–orbit coupling. Every distorted cell keeps that mesh and the same Fourier grids, of which the finer is 90×120×180, so that the errors of the grids cancel between cells. VASP calculates one fixed geometry at a time, which is called a point, and a quasi-Newton optimiser outside it moves the atoms between points, with a first guess at the curvatures that it corrects as it goes. The spins are in the lowest collinear order that fits this cell. A larger cell may hold a lower one. The cell's moment is 0.00 μB, and the moments within the atoms' spheres are 0.00, 0.00, 0.00, 0.00, 0.00, 0.00, 0.00, 0.56, 0.00, -0.55, 0.01, 0.58, 0.00, 0.00, 0.00, 0.00, 0.00, -0.58 μB on O.

These settings move the minimum a little, so the cell was relaxed again, from where an earlier relaxation had ended, and then the atoms alone. The points' volumes were 545.73, 534.87, 545.42, 545.15, 545.21, 545.38, 545.40, 544.96, 545.02, 545.02, 545.04, 545.07, 545.12, 545.19, 545.39, 545.21, 545.21, 545.21, 545.21, 545.21, 545.21, 545.21, 545.21, 545.21, 545.21, 545.21 and 545.21 Å³. The second is a deliberate change, which tests the stress against the energy. A soft crystal's stress depends strongly on where its atoms sit, so the limit on forces is 3 meV/Å, or 6 after eight points. VASP's input for the last of these points was:

```
ENCUT = 600
PREC = Normal
LASPH = True
GGA_COMPAT = False
LMAXMIX = 6
LREAL = False
ISIF = 2
ALGO = Normal
EDIFF = 1.8e-06
NELM = 55
NELMIN = 14
NBANDS = 197
ISMEAR = 0
SIGMA = 0.03
NGXF = 90
NGYF = 120
NGZF = 180
NGX = 36
NGY = 50
NGZ = 80
AMIX = 0.2
AMIX_MAG = 0.6
BMIX_MAG = 0.3
AMIN = 0.03
ISPIN = 2
MAGMOM = 0.0 0.0 0.0 0.0 0.0 0.0 0.0 0.847 0.0 -0.828 0.0 0.864 0.0 0.0 0.0 0.0 0.0 -0.879 0.0 0.0 0.0 0.0 0.0 0.0 0.0 0.0 0.0 0.0 0.0 0.0 0.0 0.0 0.0 0.0 0.0 0.0
METAGGA = R2SCAN
LUSE_VDW = True
IVDW_NL = 2
BPARAM = 11.95
CPARAM = 0.0093
```

At the first point the electrons settled in these cycles, whose columns are the step, the energy in eV, its change, the change of the band energy, the number of evaluations, and the residuals of the orbitals and of the density:

```
DAV:   1     0.738938198077E+04    0.73894E+04   -0.16189E+05 13830   0.288E+03
DAV:   2     0.143860705335E+04   -0.59508E+04   -0.56734E+04 12832   0.114E+03
DAV:   3    -0.352845269126E+03   -0.17915E+04   -0.16839E+04 15248   0.628E+02
DAV:   4    -0.763429878615E+03   -0.41058E+03   -0.39304E+03 19816   0.328E+02
DAV:   5    -0.797323461175E+03   -0.33894E+02   -0.32922E+02 20240   0.113E+02
DAV:   6    -0.799241538055E+03   -0.19181E+01   -0.18886E+01 20472   0.235E+01    0.480E+01
DAV:   7    -0.678461334712E+03    0.12078E+03   -0.26849E+01 16080   0.706E+01    0.407E+01
DAV:   8    -0.671799440269E+03    0.66619E+01   -0.83162E+01 20960   0.530E+01    0.319E+01
DAV:   9    -0.672390710014E+03   -0.59127E+00   -0.11522E+01 16824   0.222E+01    0.226E+01
DAV:  10    -0.673974318582E+03   -0.15836E+01   -0.54075E+00 19272   0.179E+01    0.132E+01
DAV:  11    -0.672798651856E+03    0.11757E+01   -0.26031E+00 18632   0.150E+01    0.362E+00
DAV:  12    -0.672729214162E+03    0.69438E-01   -0.14406E+00 20768   0.698E+00    0.113E+00
DAV:  13    -0.672729585541E+03   -0.37138E-03   -0.10882E-01 18240   0.182E+00    0.916E-01
DAV:  14    -0.672728782985E+03    0.80256E-03   -0.15262E-02 19384   0.931E-01    0.276E-01
DAV:  15    -0.672730816972E+03   -0.20340E-02   -0.56237E-03 19752   0.452E-01    0.188E-01
DAV:  16    -0.672730977813E+03   -0.16084E-03   -0.23357E-03 18904   0.403E-01    0.126E-01
DAV:  17    -0.672731113292E+03   -0.13548E-03   -0.52234E-04 16792   0.181E-01    0.559E-02
DAV:  18    -0.672731124067E+03   -0.10774E-04   -0.12379E-04 18488   0.633E-02    0.394E-02
DAV:  19    -0.672731115508E+03    0.85589E-05   -0.78108E-05 18352   0.912E-02    0.267E-02
DAV:  20    -0.672731111751E+03    0.37570E-05   -0.22863E-05 16968   0.319E-02    0.933E-03
DAV:  21    -0.672731110915E+03    0.83547E-06   -0.11260E-05 12744   0.289E-02
```

For each point the next listing has VASP's last cycle, its energy in eV and its stress, and then the largest force. The stress is in kbar, in the order xx, yy, zz, xy, yz, zx, and is positive in compression. Below, stresses are multiplied by −0.1, to be in GPa and positive in tension, and are put in the order xx, yy, zz, yz, xz, xy.

```
point 1
DAV:  21    -0.672731110915E+03    0.83547E-06   -0.11260E-05 12744   0.289E-02
   1 F= -.67273111E+03 E0= -.67273111E+03  d E =-.122706-101  mag=     0.0000
  in kB      -2.38665    -2.35144    -2.78840     0.08885     0.00101     0.01184
  largest force 46.6 meV/Å
point 2
DAV:  14    -0.672693051578E+03    0.16627E-05   -0.57564E-06  9232   0.143E-02
   1 F= -.67269305E+03 E0= -.67269305E+03  d E =-.763631E-59  mag=     0.0000
  in kB       8.57851     8.53040     7.79000     0.28770    -0.03191    -0.09443
  largest force 66.2 meV/Å
point 3
DAV:  14    -0.672733991125E+03   -0.11855E-06   -0.31414E-06  7640   0.127E-02
   1 F= -.67273399E+03 E0= -.67273399E+03  d E =-.163616E-43  mag=     0.0000
  in kB      -2.22355    -2.35088    -2.44410    -0.01647     0.08839     0.08650
  largest force 64.5 meV/Å
point 4
DAV:  10    -0.672736176555E+03   -0.77528E-06   -0.64676E-06 11384   0.138E-02
   1 F= -.67273618E+03 E0= -.67273618E+03  d E =-.553795E-39  mag=     0.0000
  in kB      -2.73190    -2.90038    -2.51778    -0.21185     0.39116     0.23946
  largest force 176.9 meV/Å
point 5
DAV:   9    -0.672737556667E+03   -0.48259E-06   -0.17312E-05 12984   0.191E-02
   1 F= -.67273756E+03 E0= -.67273756E+03  d E =-.232190E-39  mag=     0.0000
  in kB      -2.85389    -2.74621    -2.52867    -0.20404     0.30531     0.29769
  largest force 219.5 meV/Å
point 6
DAV:  10    -0.672738441491E+03    0.13735E-05   -0.11405E-05 13088   0.148E-02
   1 F= -.67273844E+03 E0= -.67273844E+03  d E =-.425113E-40  mag=    -0.0000
  in kB      -2.92623    -2.44020    -2.63308    -0.09108     0.12704     0.25159
  largest force 165.5 meV/Å
point 7
DAV:   8    -0.672739030944E+03    0.17886E-06   -0.14024E-05 12392   0.245E-02
   1 F= -.67273903E+03 E0= -.67273903E+03  d E =-.166100E-41  mag=     0.0000
  in kB      -2.63212    -2.35617    -2.70355     0.10751    -0.14326     0.01641
  largest force 72.2 meV/Å
point 8
DAV:  11    -0.672734562393E+03   -0.61230E-06   -0.32734E-06 10544   0.138E-02
   1 F= -.67273456E+03 E0= -.67273456E+03  d E =-.116243E-35  mag=     0.0000
  in kB      -2.85306    -2.79534    -2.83980    -0.36986    -0.06106     0.14322
  largest force 191.6 meV/Å
point 9
DAV:  11    -0.672739136726E+03   -0.27424E-06   -0.20611E-06  8648   0.116E-02
   1 F= -.67273914E+03 E0= -.67273914E+03  d E =-.264535E-40  mag=     0.0000
  in kB      -2.29192    -2.29508    -2.37955    -0.00589    -0.05030     0.02744
  largest force 20.5 meV/Å
point 10
DAV:   8    -0.672739294625E+03   -0.81299E-06   -0.38902E-06 10264   0.117E-02
   1 F= -.67273929E+03 E0= -.67273929E+03  d E =-.301677E-39  mag=     0.0000
  in kB      -2.64255    -2.49790    -2.46508    -0.15660    -0.00404     0.08773
  largest force 103.2 meV/Å
point 11
DAV:  10    -0.672738858188E+03    0.26477E-06   -0.48972E-06 10976   0.107E-02
   1 F= -.67273886E+03 E0= -.67273886E+03  d E =-.955602E-39  mag=    -0.0000
  in kB      -2.99971    -2.76438    -2.52512    -0.26792     0.10391     0.11517
  largest force 167.8 meV/Å
point 12
DAV:   8    -0.672739471823E+03    0.80068E-06   -0.11098E-05 12456   0.208E-02
   1 F= -.67273947E+03 E0= -.67273947E+03  d E =-.206900E-40  mag=     0.0000
  in kB      -2.70626    -2.53324    -2.51649    -0.04820    -0.01631     0.02791
  largest force 57.9 meV/Å
point 13
DAV:   8    -0.672739547490E+03    0.65053E-06   -0.48680E-06 11064   0.141E-02
   1 F= -.67273955E+03 E0= -.67273955E+03  d E =-.502746E-41  mag=     0.0000
  in kB      -2.62495    -2.52985    -2.49450    -0.04105     0.02262     0.03613
  largest force 43.6 meV/Å
point 14
DAV:   8    -0.672739414363E+03    0.19290E-06   -0.17591E-05 12376   0.257E-02
   1 F= -.67273941E+03 E0= -.67273941E+03  d E =-.471655E-41  mag=     0.0000
  in kB      -2.49705    -2.44816    -2.43624    -0.04796     0.05653     0.07527
  largest force 42.8 meV/Å
point 15
DAV:  11    -0.672737459630E+03   -0.55289E-06   -0.32821E-06  8896   0.122E-02
   1 F= -.67273746E+03 E0= -.67273746E+03  d E =-.114696E-39  mag=    -0.0000
  in kB      -2.29362    -2.17613    -2.22981    -0.05828     0.08530     0.10002
  largest force 71.1 meV/Å
point 16
DAV:  10    -0.672739367432E+03    0.62639E-06   -0.74958E-06 11368   0.177E-02
   1 F= -.67273937E+03 E0= -.67273937E+03  d E =-.613046E-41  mag=     0.0000
  in kB      -2.40623    -2.33508    -2.37267    -0.03616     0.04070     0.00160
  largest force 19.8 meV/Å
point 17
DAV:   5    -0.672739368001E+03    0.72760E-08   -0.40687E-07  6416   0.513E-03
   1 F= -.67273937E+03 E0= -.67273937E+03  d E =-.606193E-41  mag=     0.0000
  in kB      -2.35203    -2.28831    -2.33079    -0.01072     0.00442     0.01999
  largest force 18.5 meV/Å
point 18
DAV:   8    -0.672739570514E+03   -0.59358E-06   -0.15069E-05 12400   0.244E-02
   1 F= -.67273957E+03 E0= -.67273957E+03  d E =-.314264E-40  mag=    -0.0000
  in kB      -2.65348    -2.55860    -2.51133     0.06725    -0.13146     0.07794
  largest force 34.5 meV/Å
point 19
DAV:  12    -0.672706528080E+03   -0.17344E-05   -0.14623E-05 14608   0.373E-02
   1 F= -.67270653E+03 E0= -.67270653E+03  d E =-.594753E-37  mag=    -0.0000
  in kB      -3.62709    -3.34141    -2.87519     1.27501    -1.46589     0.16588
  largest force 255.1 meV/Å
point 20
DAV:  14    -0.672739223509E+03   -0.55338E-06   -0.95673E-07  6888   0.100E-02
   1 F= -.67273922E+03 E0= -.67273922E+03  d E =-.170669E-40  mag=    -0.0000
  in kB      -2.58417    -2.35015    -2.36127     0.24595    -0.32109     0.05404
  largest force 37.2 meV/Å
point 21
DAV:  14    -0.672739560921E+03   -0.28900E-07   -0.15319E-07  6128   0.300E-03
   1 F= -.67273956E+03 E0= -.67273956E+03  d E =-.150827E-40  mag=    -0.0000
  in kB      -2.52891    -2.43498    -2.42634     0.15739    -0.19319     0.02528
  largest force 22.2 meV/Å
point 22
DAV:  14    -0.672739573540E+03   -0.17302E-07   -0.62087E-08  6048   0.188E-03
   1 F= -.67273957E+03 E0= -.67273957E+03  d E =-.249207E-40  mag=    -0.0000
  in kB      -2.64130    -2.43264    -2.40860     0.06884    -0.18115     0.08468
  largest force 28.0 meV/Å
point 23
DAV:  14    -0.672739601199E+03   -0.97061E-08   -0.37978E-08  6048   0.132E-03
   1 F= -.67273960E+03 E0= -.67273960E+03  d E =-.892079E-41  mag=    -0.0000
  in kB      -2.53598    -2.39545    -2.39411     0.12969    -0.19452     0.02728
  largest force 20.3 meV/Å
point 24
DAV:  14    -0.672739620387E+03   -0.58717E-08   -0.52616E-08  6048   0.172E-03
   1 F= -.67273962E+03 E0= -.67273962E+03  d E =-.114087E-40  mag=    -0.0000
  in kB      -2.52522    -2.39248    -2.39026     0.12378    -0.15121     0.02371
  largest force 20.5 meV/Å
point 25
DAV:  14    -0.672739628149E+03   -0.88767E-08   -0.63170E-08  6048   0.177E-03
   1 F= -.67273963E+03 E0= -.67273963E+03  d E =-.100256E-40  mag=    -0.0000
  in kB      -2.48435    -2.40536    -2.38306     0.08957    -0.10336     0.05451
  largest force 8.2 meV/Å
point 26
DAV:  14    -0.672739633171E+03   -0.82946E-08   -0.49336E-08  6048   0.149E-03
   1 F= -.67273963E+03 E0= -.67273963E+03  d E =-.116015E-40  mag=    -0.0000
  in kB      -2.51813    -2.38006    -2.38687     0.08527    -0.13194     0.03325
  largest force 5.7 meV/Å
point 27
DAV:  14    -0.672739633193E+03   -0.16735E-09   -0.29168E-09  5958   0.383E-04
   1 F= -.67273963E+03 E0= -.67273963E+03  d E =-.115940E-40  mag=    -0.0000
  in kB      -2.51856    -2.38064    -2.38743     0.08560    -0.13188     0.03307
  largest force 5.6 meV/Å
```

The last point's cell, and its atoms' positions in Å and forces in eV/Å, follow. The atoms are in the order 18 O, 6 F, 5 Cd, 1 Pb and 6 Bi.

```
  volume of cell :      545.21
      direct lattice vectors                 reciprocal lattice vectors
     5.612739457  0.005815470  0.002023397     0.178144063  0.008719527  0.036118824
    -0.388276234  7.970010776 -0.009015301    -0.000132937  0.125473068  0.008133232
    -2.432201207 -0.792567947 12.187357675    -0.000029675  0.000091368  0.082052260

 POSITION                                       TOTAL-FORCE (eV/Angst)
 -----------------------------------------------------------------------------------
      2.51719     -0.46991      8.76572         0.000159     -0.000513     -0.000169
      3.20362      2.52829      9.53760         0.001087     -0.000551     -0.000572
      2.30680      0.74516     11.39521         0.000021      0.000133     -0.000043
     -0.19596      0.57068      7.38412        -0.000361     -0.000040     -0.000034
     -0.02309      7.45070      4.63857        -0.000573      0.000358     -0.000077
     -0.61772      7.02580      9.88711         0.000061      0.000026      0.000063
     -0.09877      3.74496      9.78234         0.000570     -0.000152      0.000382
      0.59577      2.55833      3.09223        -0.001897     -0.000844      0.001107
      3.24676      7.02459      5.97905        -0.000171      0.000224     -0.000016
      1.43088      4.59937      5.12305         0.000792      0.005103     -0.002242
     -0.18138      0.22189      1.40965        -0.000033     -0.000033     -0.000185
      1.51388      3.20890      2.64831         0.002235      0.001182     -0.001432
      2.95757      5.00889      8.16852         0.000281     -0.000690      0.000252
      2.23435      7.71256      0.80664         0.000137      0.000080      0.000096
      2.72049      5.52618     11.30950         0.000085     -0.000134      0.000255
     -0.06442      5.57265      7.46581        -0.000039      0.000381     -0.000328
     -0.45358      1.26212     11.66039         0.000268     -0.000727      0.000055
      1.33781      3.55817      5.72698        -0.000999     -0.004442      0.002135
      2.75608      5.84908      2.97629        -0.000422      0.000205      0.000007
     -0.16899      5.36516      2.48879         0.000022     -0.000094      0.000307
      2.69060      1.52487      6.77173        -0.000514      0.000117      0.000337
      4.17012      3.67304      5.28275        -0.000007     -0.000060     -0.000214
      3.13052      4.30074      0.24809         0.000520     -0.000191      0.000113
      3.09169      0.75630      3.50438        -0.000265      0.000139      0.000194
      1.23733      5.48777      9.61696         0.000143      0.000097      0.000118
      1.16424      7.25658      6.49511        -0.000125     -0.000202     -0.000078
      4.34469      5.61918      4.49404         0.000072     -0.000025     -0.000250
      3.92620      6.18068      1.03705        -0.000048      0.000083     -0.000146
      1.05282      7.31122      2.75368        -0.000058      0.000081     -0.000133
     -1.52139     -0.61362     11.65321        -0.000057     -0.000027     -0.000163
     -1.39671      3.20607     11.38198        -0.000325      0.001014      0.000172
      1.44397      1.28214      9.51911        -0.000379      0.000153      0.000398
     -1.24156      3.46764      7.88660        -0.000185      0.000251      0.000202
      4.48164      0.96807      5.33251         0.000281     -0.000446     -0.000131
     -1.61307      6.83194      8.05150         0.000044     -0.000333      0.000187
      3.69699      1.58537      1.09133        -0.000319     -0.000120     -0.000165
 -----------------------------------------------------------------------------------
    total drift:                                0.001883      0.002025     -0.001264
```

This is the unstrained structure of polymorph F1. Reduced by its symmetry, with the conventional cell in Å and degrees and one atom of each site, it is:

```
P1; a 5.613, b 7.979, c 12.453, α 93.2, β 101.2, γ 92.7
Cd 0.616 0.767 0.790
Cd 0.505 0.963 0.534
Cd 0.985 0.741 0.369
Cd 0.791 0.783 0.086
Cd 0.351 0.940 0.227
Bi 0.190 0.495 0.934
Bi 0.612 0.238 0.781
Bi 0.094 0.499 0.647
Bi 0.999 0.164 0.438
Bi 0.063 0.923 0.661
Bi 0.712 0.207 0.090
Pb 0.145 0.018 0.956
O 0.761 0.012 0.719
O 0.937 0.394 0.783
O 0.829 0.186 0.935
O 0.237 0.132 0.606
O 0.228 0.973 0.381
O 0.308 0.962 0.812
O 0.368 0.549 0.803
O 0.240 0.346 0.254
O 0.856 0.930 0.491
O 0.480 0.619 0.421
O 0.021 0.039 0.116
O 0.393 0.424 0.218
O 0.866 0.695 0.671
O 0.494 0.974 0.067
O 0.941 0.785 0.928
O 0.307 0.760 0.613
O 0.351 0.253 0.957
O 0.476 0.493 0.470
F 0.649 0.758 0.245
F 0.107 0.693 0.205
F 0.737 0.246 0.556
F 0.966 0.503 0.434
F 0.604 0.541 0.021
F 0.684 0.123 0.288
Cd has 5 or 6 O/F at 2.11–2.52 Å; Bi has 3 to 6 O/F at 2.08–2.45 Å; Pb has 6 O at 2.11–2.25 Å; O–O contacts of 1.21 Å.
```

Tensors and directions refer to the frame that has x along a and y in the plane of a and b. In it the conventional cell's vectors, in Å, are:

```
a = 5.6127 0.0058 0.0020
b = -0.3883 7.9700 -0.0090
c = -2.4322 -0.7926 12.1874
```

### The strained cells

Hooke's law in Voigt's notation is σ = C ε, where the indices 1 to 6 stand for xx, yy, zz, yz, xz and xy, and a shear is the engineering strain, twice the tensor's entry. The symmetry of this cell leaves 21 independent constants. Each strain gives six stresses, and 6 strains fix them all. Each is taken with both signs, and half the difference of the two stresses is used, which cancels the stress at rest and the term of second order. In each run the first point has the atoms carried along by the strain, and the later ones relax them at a fixed cell. The last geometry is calculated again, from its own orbitals, since the stress settles later than the energy. The forces' change between such repeats is their noise, and can take them a little over the limit.

Strain 1 is ε₁ = 1%.

```
point 1
DAV:  21    -0.672706819496E+03    0.64907E-06   -0.11509E-05 12712   0.295E-02
   1 F= -.67270682E+03 E0= -.67270682E+03  d E =-.513033E-89  mag=     0.0000
  in kB     -21.94099   -10.88801   -10.62376    -1.09207     0.10347     0.81901
  largest force 506.0 meV/Å
point 2
DAV:  12    -0.672719171601E+03    0.10716E-06   -0.17451E-05 15344   0.248E-02
   1 F= -.67271917E+03 E0= -.67271917E+03  d E =-.109330E-64  mag=     0.0000
  in kB     -12.67919    -5.85838    -6.61927     0.03941     0.21127     0.24903
  largest force 50.9 meV/Å
point 3
DAV:  12    -0.672719929866E+03   -0.10712E-05   -0.96605E-06 12520   0.191E-02
   1 F= -.67271993E+03 E0= -.67271993E+03  d E =-.654207E-50  mag=     0.0000
  in kB     -12.54636    -4.69644    -5.89625    -0.15214     0.47533     0.00156
  largest force 92.9 meV/Å
point 4
DAV:  11    -0.672721321769E+03    0.12117E-06   -0.51148E-06 10104   0.134E-02
   1 F= -.67272132E+03 E0= -.67272132E+03  d E =-.797461E-43  mag=    -0.0000
  in kB     -13.37877    -5.63157    -6.59018    -0.12322     0.33002     0.19952
  largest force 5.3 meV/Å
point 5
DAV:  14    -0.672721297284E+03   -0.68394E-08   -0.89221E-08  6048   0.214E-03
   1 F= -.67272130E+03 E0= -.67272130E+03  d E =-.301686E-40  mag=     0.0000
  in kB     -13.23811    -5.60751    -6.55935    -0.07856     0.34047     0.18368
  largest force 4.3 meV/Å
point 6
DAV:  14    -0.672721327993E+03   -0.96115E-08   -0.52884E-08  6048   0.172E-03
   1 F= -.67272133E+03 E0= -.67272133E+03  d E =-.329381E-39  mag=     0.0000
  in kB     -13.26014    -5.57306    -6.55005    -0.09707     0.34091     0.18957
  largest force 1.5 meV/Å
point 7
DAV:  14    -0.672721328013E+03    0.11350E-08   -0.22271E-09  6048   0.297E-04
   1 F= -.67272133E+03 E0= -.67272133E+03  d E =-.782673E-39  mag=     0.0000
  in kB     -13.25885    -5.57225    -6.54907    -0.09692     0.34097     0.18932
  largest force 1.9 meV/Å
```

The last point's cell, positions and forces are:

```
  volume of cell :      550.66
      direct lattice vectors                 reciprocal lattice vectors
     5.668866900  0.005815500  0.002023400     0.176380258  0.008719527  0.036118823
    -0.392159000  7.970010800 -0.009015300    -0.000131622  0.125473068  0.008133231
    -2.456523200 -0.792567900 12.187357700    -0.000029381  0.000091368  0.082052260

 POSITION                                       TOTAL-FORCE (eV/Angst)
 -----------------------------------------------------------------------------------
      2.54538     -0.47385      8.75019         0.000565     -0.000307      0.000204
      3.28115      2.50839      9.54091        -0.000827      0.000887     -0.001018
      2.31102      0.73173     11.38585         0.001114      0.001541      0.000044
     -0.20068      0.56666      7.37286        -0.000093     -0.000016      0.000290
     -0.03396      7.44997      4.64140         0.000208      0.000103      0.000759
     -0.64290      7.02991      9.89081        -0.000013     -0.000814     -0.000546
     -0.08027      3.74831      9.77841        -0.000048     -0.000551     -0.001382
      0.60117      2.55906      3.08751        -0.000363     -0.000669      0.001029
      3.27078      7.02183      5.98367         0.000001      0.000003      0.000088
      1.45024      4.59832      5.12704        -0.000137      0.000376      0.000371
     -0.19433      0.21802      1.40975         0.000046     -0.000602      0.000189
      1.51937      3.20743      2.64074         0.000689      0.000503     -0.000184
      3.01070      5.00588      8.18463        -0.000317     -0.000045     -0.001285
      2.24223      7.70371      0.80649        -0.000161     -0.000072      0.000281
      2.72742      5.53737     11.30695        -0.000688      0.000210     -0.000208
     -0.06433      5.58014      7.47149         0.000088     -0.000024     -0.000143
     -0.48080      1.26159     11.69115         0.000730     -0.000298     -0.001375
      1.35275      3.55578      5.72829         0.000212     -0.000354     -0.000511
      2.77878      5.85392      2.97417         0.000304      0.000760      0.000686
     -0.18513      5.37327      2.49110        -0.000265      0.000655      0.000651
      2.72618      1.52699      6.78780         0.000386     -0.000225     -0.000199
      4.22005      3.68207      5.29314        -0.000196      0.000122     -0.000927
      3.16675      4.29590      0.25017        -0.001087      0.000102      0.000344
      3.10780      0.74439      3.50936         0.000300     -0.000147      0.000561
      1.25145      5.50079      9.60889         0.000407      0.001078      0.000714
      1.17576      7.26074      6.48974        -0.000176     -0.000094     -0.000457
      4.37532      5.62464      4.48718        -0.000004     -0.000321     -0.000363
      3.95901      6.18398      1.03471         0.000016     -0.000070     -0.000070
      1.05479      7.30882      2.75408        -0.000043     -0.000460     -0.000314
     -1.54821     -0.61268     11.65858         0.000034     -0.000286     -0.000254
     -1.37627      3.21342     11.38109        -0.000721     -0.001305      0.000074
      1.51058      1.29469      9.49462        -0.000526      0.000453      0.001082
     -1.23260      3.47569      7.88599        -0.000214     -0.000108      0.000983
      4.51698      0.95799      5.33213         0.000389     -0.000020      0.000119
     -1.62519      6.83415      8.05397        -0.000400     -0.000714      0.000563
      3.72112      1.57253      1.08103         0.000789      0.000709      0.000205
 -----------------------------------------------------------------------------------
    total drift:                               -0.001693      0.000249     -0.004029
```

Strain 1 reversed is ε₁ = −1%.

```
point 1
DAV:  21    -0.672705368175E+03    0.56652E-06   -0.11209E-05 12808   0.284E-02
   1 F= -.67270537E+03 E0= -.67270537E+03  d E =-.335882E-11  mag=    -0.0000
  in kB      17.71280     6.55037     6.25332     1.22869    -0.37907    -0.83402
  largest force 540.7 meV/Å
point 2
DAV:  13    -0.672717623407E+03   -0.14126E-05   -0.35953E-06  9128   0.130E-02
   1 F= -.67271762E+03 E0= -.67271762E+03  d E =-.669058-108  mag=    -0.0000
  in kB       8.91057     1.37299     2.09163     0.42596    -0.42221    -0.35160
  largest force 63.5 meV/Å
point 3
DAV:  13    -0.672716512119E+03   -0.11612E-05   -0.29322E-06  8440   0.177E-02
   1 F= -.67271651E+03 E0= -.67271651E+03  d E =-.368842E-63  mag=    -0.0000
  in kB       8.22055     0.17755     1.10837     0.46630    -0.85742     0.22368
  largest force 115.8 meV/Å
point 4
DAV:  12    -0.672719568345E+03   -0.15928E-05   -0.10288E-05 12136   0.207E-02
   1 F= -.67271957E+03 E0= -.67271957E+03  d E =-.514568E-43  mag=    -0.0000
  in kB       9.17373     1.24994     2.05244     0.39849    -0.53531    -0.25664
  largest force 14.5 meV/Å
point 5
DAV:  14    -0.672718809579E+03   -0.13317E-06   -0.82848E-07  6720   0.671E-03
   1 F= -.67271881E+03 E0= -.67271881E+03  d E =-.565561E-45  mag=    -0.0000
  in kB       9.47967     1.07627     1.92901     0.52954    -0.72476     0.01230
  largest force 30.4 meV/Å
point 6
DAV:  14    -0.672719837864E+03   -0.84867E-07   -0.86894E-07  6720   0.646E-03
   1 F= -.67271984E+03 E0= -.67271984E+03  d E =-.509607E-42  mag=    -0.0000
  in kB       9.22797     1.19575     2.04470     0.42343    -0.59716    -0.18163
  largest force 5.3 meV/Å
point 7
DAV:  14    -0.672719869356E+03   -0.30494E-07   -0.17188E-07  6048   0.320E-03
   1 F= -.67271987E+03 E0= -.67271987E+03  d E =-.354722E-42  mag=    -0.0000
  in kB       9.26246     1.11121     2.01400     0.42768    -0.60207    -0.17244
  largest force 6.4 meV/Å
point 8
DAV:  14    -0.672719880898E+03   -0.12136E-07   -0.99589E-08  6048   0.242E-03
   1 F= -.67271988E+03 E0= -.67271988E+03  d E =-.239738E-42  mag=    -0.0000
  in kB       9.25570     1.16938     2.06669     0.41295    -0.62910    -0.15282
  largest force 2.7 meV/Å
point 9
DAV:  14    -0.672719880917E+03   -0.33469E-09   -0.28214E-09  6048   0.351E-04
   1 F= -.67271988E+03 E0= -.67271988E+03  d E =-.240795E-42  mag=    -0.0000
  in kB       9.25525     1.16897     2.06636     0.41312    -0.62887    -0.15278
  largest force 2.8 meV/Å
```

The last point's cell, positions and forces are:

```
  volume of cell :      539.76
      direct lattice vectors                 reciprocal lattice vectors
     5.556612100  0.005815500  0.002023400     0.179943496  0.008719526  0.036118823
    -0.384393400  7.970010800 -0.009015300    -0.000134281  0.125473068  0.008133231
    -2.407879200 -0.792567900 12.187357700    -0.000029974  0.000091368  0.082052260

 POSITION                                       TOTAL-FORCE (eV/Angst)
 -----------------------------------------------------------------------------------
      2.48927     -0.46848      8.78078        -0.000496      0.000458      0.000220
      3.13553      2.54488      9.53465        -0.000165      0.000252      0.000287
      2.29852      0.75868     11.40097        -0.000051     -0.000983     -0.000298
     -0.19226      0.57288      7.39441        -0.000115      0.000292     -0.000040
     -0.01390      7.45258      4.63472         0.000061      0.000174      0.000059
     -0.59664      7.02186      9.88488         0.000238      0.000134     -0.000188
     -0.11163      3.74049      9.78688        -0.000427      0.000353     -0.000548
      0.58993      2.55816      3.09769        -0.000425      0.000871     -0.000818
      3.22200      7.02625      5.97442        -0.000205      0.000326      0.000121
      1.41473      4.60142      5.11955        -0.000255      0.000432     -0.000067
     -0.17075      0.22661      1.40835         0.000098     -0.000436     -0.000185
      1.50730      3.21143      2.65588         0.000483     -0.000333      0.000594
      2.90796      5.00865      8.15366        -0.000099      0.000804     -0.000537
      2.22427      7.72096      0.80524         0.000055     -0.000296     -0.000258
      2.71135      5.51423     11.31287        -0.000062     -0.000125      0.000067
     -0.06260      5.56494      7.46136        -0.000029      0.000239      0.000102
     -0.43175      1.26371     11.63662        -0.000367     -0.000133      0.000497
      1.32400      3.56081      5.72484         0.000048      0.000242     -0.000045
      2.73141      5.84436      2.97802         0.000072     -0.000461     -0.000173
     -0.15393      5.35792      2.48660        -0.000055     -0.000300     -0.000016
      2.65233      1.52337      6.76164         0.000296     -0.000082     -0.000012
      4.12282      3.66487      5.27343        -0.000104      0.000323     -0.000042
      3.09798      4.30282      0.24705         0.000575     -0.000518      0.000450
      3.07321      0.76829      3.50071        -0.000283      0.000055     -0.000240
      1.22415      5.47550      9.62557         0.000029      0.000879      0.000237
      1.15171      7.25199      6.49900        -0.000100      0.000034      0.000060
      4.31257      5.61378      4.49932         0.000026      0.000161      0.000065
      3.89136      6.17802      1.03958         0.000089     -0.000182     -0.000242
      1.04912      7.31535      2.75175         0.000075     -0.000288     -0.000477
     -1.49865     -0.61408     11.64767        -0.000211     -0.000228      0.000126
     -1.41414      3.20136     11.38333         0.001007      0.000467      0.000622
      1.38435      1.27365      9.53688         0.000654     -0.002690     -0.000054
     -1.24420      3.45974      7.88675        -0.000096      0.000336     -0.000412
     -1.11164      0.97122      5.33105         0.000489      0.000381      0.000776
     -1.60083      6.82818      8.04946        -0.000059     -0.000040      0.000479
      3.66903      1.59934      1.09830        -0.000693     -0.000120     -0.000110
 -----------------------------------------------------------------------------------
    total drift:                                0.003029      0.004394     -0.000845
```

Strain 2 is ε₂ = 1%.

```
point 1
DAV:  21    -0.672705765962E+03    0.72683E-06   -0.11481E-05 12824   0.293E-02
   1 F= -.67270577E+03 E0= -.67270577E+03  d E =-.323267E-79  mag=     0.0000
  in kB     -11.00384   -22.60784    -9.73116    -0.41883     1.31504     0.96765
  largest force 656.8 meV/Å
point 2
DAV:  12    -0.672726752313E+03   -0.10242E-06   -0.29361E-06  7712   0.160E-02
   1 F= -.67272675E+03 E0= -.67272675E+03  d E =-.120978E-53  mag=     0.0000
  in kB      -5.69206   -10.67042    -5.55833    -0.26801     0.89075     0.06712
  largest force 44.3 meV/Å
point 3
DAV:  11    -0.672726625167E+03    0.12852E-06   -0.33403E-06  9264   0.104E-02
   1 F= -.67272663E+03 E0= -.67272663E+03  d E =-.189835E-41  mag=     0.0000
  in kB      -5.83228   -10.37049    -5.88749    -0.26458     0.83634    -0.18101
  largest force 29.2 meV/Å
point 4
DAV:  11    -0.672727043865E+03   -0.99273E-07   -0.29406E-06  8368   0.917E-03
   1 F= -.67272704E+03 E0= -.67272704E+03  d E =-.449169E-40  mag=     0.0000
  in kB      -5.60446   -10.30188    -5.81236    -0.18229     0.76309    -0.02745
  largest force 12.6 meV/Å
point 5
DAV:  14    -0.672727005965E+03   -0.60274E-07   -0.27348E-07  6096   0.368E-03
   1 F= -.67272701E+03 E0= -.67272701E+03  d E =-.271054E-38  mag=     0.0000
  in kB      -5.65694   -10.01973    -5.80372    -0.21320     0.81097    -0.10422
  largest force 21.3 meV/Å
point 6
DAV:  14    -0.672727106192E+03   -0.33935E-07   -0.14063E-07  6048   0.260E-03
   1 F= -.67272711E+03 E0= -.67272711E+03  d E =-.132434E-38  mag=     0.0000
  in kB      -5.64614   -10.16204    -5.74311    -0.21980     0.83470    -0.07052
  largest force 5.2 meV/Å
point 7
DAV:  14    -0.672727136335E+03   -0.41036E-08   -0.54837E-08  6048   0.171E-03
   1 F= -.67272714E+03 E0= -.67272714E+03  d E =-.143285E-38  mag=     0.0000
  in kB      -5.66556   -10.18338    -5.72744    -0.22374     0.81802    -0.05429
  largest force 5.7 meV/Å
point 8
DAV:  14    -0.672727153452E+03   -0.26193E-08   -0.45799E-08  6048   0.142E-03
   1 F= -.67272715E+03 E0= -.67272715E+03  d E =-.821344E-39  mag=     0.0000
  in kB      -5.60151   -10.07638    -5.66670    -0.21233     0.82257    -0.04475
  largest force 2.0 meV/Å
point 9
DAV:  14    -0.672727153464E+03   -0.85856E-09   -0.24017E-09  6048   0.316E-04
   1 F= -.67272715E+03 E0= -.67272715E+03  d E =-.837851E-39  mag=     0.0000
  in kB      -5.60108   -10.07561    -5.66631    -0.21274     0.82261    -0.04452
  largest force 2.0 meV/Å
```

The last point's cell, positions and forces are:

```
  volume of cell :      550.66
      direct lattice vectors                 reciprocal lattice vectors
     5.612739500  0.005873700  0.002023400     0.178144061  0.008633195  0.036118823
    -0.388276200  8.049710900 -0.009015300    -0.000132939  0.124230760  0.008133231
    -2.432201200 -0.800493600 12.187357700    -0.000029675  0.000090463  0.082052260

 POSITION                                       TOTAL-FORCE (eV/Angst)
 -----------------------------------------------------------------------------------
      2.51817     -0.48863      8.76673        -0.000023     -0.000085     -0.000323
      3.22018      2.53486      9.51633         0.000256     -0.000411     -0.000510
      2.31054      0.75303     11.38722        -0.000380     -0.000406     -0.000925
     -0.20131      0.54912      7.38939        -0.000076     -0.000604     -0.000310
     -0.03394      7.52052      4.64047        -0.000448     -0.000218      0.000077
     -0.61882      7.08692      9.89370        -0.000233      0.000473     -0.000447
     -0.08936      3.77729      9.77418         0.000140      0.001216      0.000165
      0.58617      2.60238      3.09654        -0.000063      0.001408      0.000216
      3.24600      7.08297      5.98447        -0.000084     -0.000363     -0.000239
      1.44196      4.65075      5.12618        -0.000556     -0.000948      0.001587
     -0.18487      0.23000      1.40706        -0.000002      0.000301      0.000050
      1.50445      3.24800      2.64569        -0.000810     -0.001338     -0.000329
      2.96852      5.05733      8.18783         0.000017     -0.000278      0.000304
      2.23187      7.80227      0.80485        -0.000152      0.000031      0.000000
      2.71008      5.60091     11.31675         0.000042      0.000299     -0.000274
     -0.05946      5.62773      7.47465         0.000446     -0.000219     -0.000097
     -0.45447      1.27294     11.65565        -0.000007      0.000416      0.000033
      1.36116      3.61352      5.73883         0.000729      0.001323     -0.001336
      2.75392      5.93437      2.97627        -0.000173      0.000035      0.000463
     -0.17135      5.44617      2.48705        -0.000112     -0.000144      0.000101
      2.66403      1.50290      6.75752         0.000190     -0.000174      0.000197
      4.18667      3.72582      5.28269         0.000242     -0.000456      0.000177
      3.10722      4.36501      0.25371        -0.000193      0.000150      0.000114
      3.08820      0.76094      3.50633        -0.000087      0.000202      0.000152
      1.23299      5.54331      9.62609         0.000013      0.000016      0.000228
      1.16048      7.31904      6.49253        -0.000007     -0.000036     -0.000086
      4.34291      5.67663      4.49329         0.000034     -0.000149      0.000034
      3.91883      6.25418      1.03355         0.000318      0.000256      0.000037
      1.04698      7.39569      2.75443        -0.000079     -0.000130     -0.000021
     -1.52506     -0.61654     11.65125        -0.000159      0.000135      0.000276
     -1.38413      3.21531     11.37270        -0.000451     -0.000209      0.000353
      1.46795      1.28347      9.49755         0.000595      0.000412     -0.000296
     -1.23028      3.51954      7.88345         0.000240      0.000210      0.000343
      4.47319      0.95527      5.34658         0.000125     -0.000555     -0.000093
     -1.61158      6.88703      8.05832         0.000277     -0.000073      0.000255
      3.69750      1.59051      1.08608         0.000433     -0.000088      0.000124
 -----------------------------------------------------------------------------------
    total drift:                                0.000441     -0.002859     -0.002587
```

Strain 2 reversed is ε₂ = −1%.

```
point 1
DAV:  21    -0.672702715105E+03    0.52854E-06   -0.10216E-05 12528   0.270E-02
   1 F= -.67270272E+03 E0= -.67270272E+03  d E =-.932543E-95  mag=     0.0000
  in kB       6.45136    19.23346     5.17102     0.71149    -1.69598    -0.98804
  largest force 715.5 meV/Å
point 2
DAV:  12    -0.672723633683E+03   -0.13367E-05   -0.53422E-06  9776   0.173E-02
   1 F= -.67272363E+03 E0= -.67272363E+03  d E =-.341432E-46  mag=    -0.0000
  in kB       1.43488     7.58794     1.19423     0.42158    -1.15405    -0.04988
  largest force 77.4 meV/Å
point 3
DAV:  11    -0.672723539906E+03    0.16863E-06   -0.22285E-06  8944   0.104E-02
   1 F= -.67272354E+03 E0= -.67272354E+03  d E =-.123082E-45  mag=    -0.0000
  in kB       1.43430     6.70934     1.69018     0.26853    -1.12345     0.29933
  largest force 35.6 meV/Å
point 4
DAV:  11    -0.672724326071E+03   -0.42979E-07   -0.15104E-06  7528   0.771E-03
   1 F= -.67272433E+03 E0= -.67272433E+03  d E =-.498750E-42  mag=    -0.0000
  in kB       1.07774     6.61570     1.46333     0.27310    -1.02922     0.13173
  largest force 20.8 meV/Å
point 5
DAV:  14    -0.672724373420E+03   -0.61918E-07   -0.24461E-07  6192   0.385E-03
   1 F= -.67272437E+03 E0= -.67272437E+03  d E =-.824511E-43  mag=    -0.0000
  in kB       1.30741     6.55242     1.32419     0.37229    -1.12727     0.06153
  largest force 7.2 meV/Å
point 6
DAV:  14    -0.672724454808E+03   -0.26776E-07   -0.14156E-07  6048   0.275E-03
   1 F= -.67272445E+03 E0= -.67272445E+03  d E =-.302040E-42  mag=    -0.0000
  in kB       1.14670     6.43799     1.32493     0.34311    -1.10158     0.07129
  largest force 3.9 meV/Å
point 7
DAV:  14    -0.672724471455E+03   -0.83455E-08   -0.57219E-08  6048   0.170E-03
   1 F= -.67272447E+03 E0= -.67272447E+03  d E =-.624433E-42  mag=    -0.0000
  in kB       1.09733     6.35700     1.30796     0.35320    -1.08288     0.08840
  largest force 6.0 meV/Å
point 8
DAV:  14    -0.672724483930E+03   -0.22410E-08   -0.45906E-08  6048   0.144E-03
   1 F= -.67272448E+03 E0= -.67272448E+03  d E =-.689774E-42  mag=    -0.0000
  in kB       1.08669     6.38354     1.30061     0.34691    -1.09042     0.08294
  largest force 3.6 meV/Å
point 9
DAV:  14    -0.672724493273E+03   -0.11518E-07   -0.47019E-08  6048   0.144E-03
   1 F= -.67272449E+03 E0= -.67272449E+03  d E =-.853133E-42  mag=    -0.0000
  in kB       1.07423     6.40056     1.28928     0.34257    -1.07990     0.07017
  largest force 1.2 meV/Å
point 10
DAV:  14    -0.672724493297E+03    0.20373E-09   -0.23237E-09  6030   0.317E-04
   1 F= -.67272449E+03 E0= -.67272449E+03  d E =-.854931E-42  mag=    -0.0000
  in kB       1.07417     6.40034     1.28941     0.34237    -1.07996     0.07021
  largest force 1.2 meV/Å
```

The last point's cell, positions and forces are:

```
  volume of cell :      539.76
      direct lattice vectors                 reciprocal lattice vectors
     5.612739500  0.005757300  0.002023400     0.178144061  0.008807603  0.036118823
    -0.388276200  7.890310700 -0.009015300    -0.000132937  0.126740473  0.008133231
    -2.432201200 -0.784642200 12.187357700    -0.000029675  0.000092291  0.082052260

 POSITION                                       TOTAL-FORCE (eV/Angst)
 -----------------------------------------------------------------------------------
      2.51728     -0.45141      8.76599         0.000124      0.000049      0.000073
      3.18923      2.52219      9.55902        -0.000273     -0.000085     -0.000300
      2.30526      0.73879     11.40346        -0.000124     -0.000083      0.000313
     -0.19138      0.59052      7.37973         0.000318     -0.000031      0.000018
     -0.01246      7.38296      4.63682         0.000251     -0.000305     -0.000073
     -0.61688      6.96227      9.88114         0.000004      0.000149      0.000192
     -0.10565      3.71170      9.79114        -0.000122     -0.000165     -0.000168
      0.60582      2.51382      3.08740         0.001041     -0.000026     -0.000525
      3.24679      6.96614      5.97399        -0.000034     -0.000297      0.000090
      1.41870      4.54877      5.11945         0.000192     -0.000089      0.000034
     -0.17683      0.21387      1.41175        -0.000369      0.000224      0.000091
      1.52294      3.16952      2.64880        -0.000385      0.000031      0.000462
      2.94641      4.95961      8.14793        -0.000142      0.000135      0.000345
      2.23705      7.62237      0.80762        -0.000113     -0.000117      0.000108
      2.72879      5.45312     11.30148         0.000059      0.000075      0.000175
     -0.06889      5.51747      7.45745        -0.000157     -0.000054      0.000228
     -0.44998      1.25034     11.66366        -0.000411      0.000925      0.000129
      1.31110      3.50330      5.71366        -0.000304     -0.000019     -0.000479
      2.75620      5.76393      2.97473        -0.000096     -0.000076     -0.000118
     -0.16794      5.28577      2.49196        -0.000034     -0.000198     -0.000149
      2.71168      1.54438      6.78832        -0.000043     -0.000153      0.000069
      4.14827      3.62739      5.28758        -0.000029      0.000038      0.000081
      3.16092      4.23302      0.24279        -0.000434      0.000005     -0.000308
      3.09674      0.74888      3.50323         0.000243     -0.000092     -0.000244
      1.24189      5.43197      9.60707         0.000051      0.000242      0.000217
      1.16756      7.19365      6.49848         0.000246      0.000088     -0.000126
      4.34446      5.56484      4.49290        -0.000252     -0.000315     -0.000375
      3.93279      6.10738      1.04011        -0.000052      0.000246     -0.000113
      1.05805      7.22786      2.75241        -0.000137      0.000191     -0.000018
     -1.51750     -0.61094     11.65481        -0.000005      0.000137      0.000027
     -1.40720      3.19588     11.39070         0.000498     -0.000374      0.000348
      1.42179      1.28153      9.54058         0.000124     -0.000146     -0.000422
     -1.25156      3.41649      7.88888         0.000753     -0.000540      0.000274
     -1.12294      0.97346      5.31744        -0.000224      0.000124     -0.000123
     -1.61479      6.77559      8.04560        -0.000194      0.000162      0.000186
      3.69688      1.58033      1.09583         0.000034      0.000343      0.000080
 -----------------------------------------------------------------------------------
    total drift:                               -0.002937      0.004315      0.000366
```

Strain 3 is ε₃ = 1%.

```
point 1
DAV:  21    -0.672708680347E+03    0.74733E-06   -0.13039E-05 13320   0.311E-02
   1 F= -.67270868E+03 E0= -.67270868E+03  d E =-.242372E-64  mag=    -0.0000
  in kB     -10.75906    -9.75528   -20.88472    -0.32633     1.01621    -0.42117
  largest force 275.4 meV/Å
point 2
DAV:  12    -0.672724184912E+03   -0.39710E-06   -0.24973E-06  7672   0.120E-02
   1 F= -.67272418E+03 E0= -.67272418E+03  d E =-.515200E-44  mag=    -0.0000
  in kB      -6.64021    -5.73955   -11.33055    -0.39590     1.19974    -0.08005
  largest force 20.6 meV/Å
point 3
DAV:  11    -0.672724140547E+03    0.17936E-06   -0.20878E-06  8768   0.104E-02
   1 F= -.67272414E+03 E0= -.67272414E+03  d E =-.763672E-37  mag=    -0.0000
  in kB      -6.95801    -5.92386   -11.78372    -0.38063     1.16828    -0.19146
  largest force 15.3 meV/Å
point 4
DAV:  10    -0.672724521643E+03    0.53684E-06   -0.83261E-06 10688   0.146E-02
   1 F= -.67272452E+03 E0= -.67272452E+03  d E =-.462383E-37  mag=    -0.0000
  in kB      -6.73095    -5.92348   -11.92860    -0.30536     1.10093    -0.11917
  largest force 6.3 meV/Å
point 5
DAV:  14    -0.672724558369E+03   -0.20627E-07   -0.19012E-07  6048   0.319E-03
   1 F= -.67272456E+03 E0= -.67272456E+03  d E =-.209959E-36  mag=    -0.0000
  in kB      -6.75296    -5.81264   -11.67446    -0.34328     1.15503    -0.10992
  largest force 8.9 meV/Å
point 6
DAV:  14    -0.672724603524E+03   -0.86366E-08   -0.64645E-08  6048   0.182E-03
   1 F= -.67272460E+03 E0= -.67272460E+03  d E =-.432194E-36  mag=    -0.0000
  in kB      -6.69278    -5.75620   -11.60670    -0.32939     1.16206    -0.10002
  largest force 2.1 meV/Å
point 7
DAV:  14    -0.672724603533E+03   -0.26921E-09   -0.22271E-09  6048   0.285E-04
   1 F= -.67272460E+03 E0= -.67272460E+03  d E =-.508544E-36  mag=    -0.0000
  in kB      -6.69282    -5.75642   -11.60675    -0.32937     1.16211    -0.09993
  largest force 2.1 meV/Å
```

The last point's cell, positions and forces are:

```
  volume of cell :      550.66
      direct lattice vectors                 reciprocal lattice vectors
     5.612739500  0.005815500  0.002043600     0.178144061  0.008719527  0.035761211
    -0.388276200  7.970010800 -0.009105500    -0.000132938  0.125473068  0.008052704
    -2.432201200 -0.792567900 12.309231300    -0.000029674  0.000091368  0.081239861

 POSITION                                       TOTAL-FORCE (eV/Angst)
 -----------------------------------------------------------------------------------
      2.51333     -0.47492      8.84562        -0.000116     -0.000158      0.000109
      3.22075      2.50444      9.62156        -0.001235      0.000160     -0.000327
      2.30417      0.73632     11.50085         0.000244     -0.000049     -0.000018
     -0.19757      0.56466      7.45295        -0.000250     -0.000305      0.000216
     -0.02379      7.45367      4.68861         0.000222      0.000230      0.000320
     -0.62728      7.02773      9.98282         0.000021     -0.000305     -0.000141
     -0.08846      3.73776      9.87438        -0.000643     -0.000599     -0.000483
      0.58790      2.56414      3.12634         0.000097      0.001233      0.000728
      3.24748      7.01137      6.05228         0.000034     -0.000146     -0.000125
      1.43034      4.60944      5.17245        -0.000158     -0.000356      0.000357
     -0.17711      0.22300      1.40753         0.000239     -0.000048      0.000567
      1.50651      3.20795      2.67368        -0.000752     -0.001581     -0.000760
      2.96796      5.00450      8.27465         0.000165      0.000690     -0.000666
      2.23080      7.71181      0.81571         0.000294     -0.000013     -0.000052
      2.70726      5.52843     11.42772         0.000191      0.000080     -0.000064
     -0.05690      5.57293      7.56374         0.000057     -0.000256     -0.000759
     -0.45368      1.25667     11.77680         0.000233      0.000137      0.000105
      1.35027      3.56828      5.77874         0.000185      0.001893     -0.000991
      2.75095      5.86480      3.00160         0.000201     -0.000100      0.000624
     -0.17936      5.38548      2.52342         0.000199     -0.000396      0.000474
      2.68126      1.51040      6.83068         0.000028     -0.000564     -0.000248
      4.18418      3.69374      5.36730        -0.000513      0.000168     -0.001624
      3.11416      4.31328      0.24193        -0.000483      0.000166      0.000261
      3.10930      0.75476      3.53338         0.000076      0.000173      0.000409
      1.23914      5.49241      9.71798        -0.000303      0.000464      0.000461
      1.15868      7.25055      6.55805        -0.000095      0.000258      0.000056
      4.33103      5.62564      4.52838        -0.000085     -0.000013      0.000433
      3.92500      6.17995      1.05081        -0.000240      0.000032      0.000025
      1.04477      7.33282      2.78509        -0.000083     -0.000335     -0.000376
     -1.51766     -0.62140     11.76783        -0.000156     -0.000155      0.000518
     -1.39229      3.19648     11.47046         0.000915      0.000701      0.000366
      1.45323      1.27179      9.61570         0.001324     -0.000570     -0.000459
     -1.22732      3.47161      7.97208         0.000383      0.000273      0.000061
      4.46983      0.95854      5.39790         0.000477     -0.000471      0.000142
     -1.61217      6.83271      8.13727         0.000011     -0.000035      0.000658
      3.70062      1.57986      1.08330        -0.000485     -0.000205      0.000203
 -----------------------------------------------------------------------------------
    total drift:                                0.000248     -0.002047     -0.003093
```

Strain 3 reversed is ε₃ = −1%.

```
point 1
DAV:  21    -0.672705838454E+03    0.36752E-06   -0.10011E-05 12232   0.268E-02
   1 F= -.67270584E+03 E0= -.67270584E+03  d E =-.503096-140  mag=     0.0000
  in kB       6.14244     5.16188    17.37248     0.51237    -1.36447     0.55268
  largest force 295.4 meV/Å
point 2
DAV:  13    -0.672722677098E+03   -0.12350E-05   -0.17303E-06  6944   0.103E-02
   1 F= -.67272268E+03 E0= -.67272268E+03  d E =-.102715E-51  mag=    -0.0000
  in kB       1.90125     1.02309     6.84002     0.55579    -1.45216     0.09417
  largest force 30.8 meV/Å
point 3
DAV:  11    -0.672722518622E+03    0.49828E-06   -0.35424E-06  9824   0.122E-02
   1 F= -.67272252E+03 E0= -.67272252E+03  d E =-.237561E-50  mag=     0.0000
  in kB       2.15141     1.35331     7.05097     0.50910    -1.46627     0.20922
  largest force 20.8 meV/Å
point 4
DAV:  11    -0.672723247199E+03   -0.70009E-07   -0.19833E-06  8176   0.949E-03
   1 F= -.67272325E+03 E0= -.67272325E+03  d E =-.148082E-45  mag=    -0.0000
  in kB       1.79788     1.21671     7.08241     0.50152    -1.38847     0.09653
  largest force 6.0 meV/Å
point 5
DAV:  14    -0.672723274927E+03   -0.40309E-07   -0.14744E-07  6048   0.296E-03
   1 F= -.67272327E+03 E0= -.67272327E+03  d E =-.854034E-46  mag=    -0.0000
  in kB       1.87142     1.15937     6.92082     0.50149    -1.44963     0.09723
  largest force 6.0 meV/Å
point 6
DAV:  14    -0.672723286252E+03   -0.19012E-07   -0.90055E-08  6048   0.230E-03
   1 F= -.67272329E+03 E0= -.67272329E+03  d E =-.177036E-45  mag=    -0.0000
  in kB       1.81389     1.15952     6.89339     0.47844    -1.45196     0.09675
  largest force 3.7 meV/Å
point 7
DAV:  14    -0.672723295645E+03   -0.67230E-08   -0.51190E-08  6048   0.149E-03
   1 F= -.67272330E+03 E0= -.67272330E+03  d E =-.183464E-45  mag=    -0.0000
  in kB       1.84926     1.16374     6.92653     0.49053    -1.43000     0.09388
  largest force 1.3 meV/Å
point 8
DAV:  14    -0.672723295655E+03    0.44383E-09   -0.30175E-09  6030   0.371E-04
   1 F= -.67272330E+03 E0= -.67272330E+03  d E =-.184328E-45  mag=    -0.0000
  in kB       1.85077     1.16517     6.92824     0.49046    -1.43023     0.09400
  largest force 1.4 meV/Å
```

The last point's cell, positions and forces are:

```
  volume of cell :      539.76
      direct lattice vectors                 reciprocal lattice vectors
     5.612739500  0.005815500  0.002003200     0.178144061  0.008719526  0.036483660
    -0.388276200  7.970010800 -0.008925100    -0.000132938  0.125473068  0.008215385
    -2.432201200 -0.792567900 12.065484100    -0.000029675  0.000091367  0.082881071

 POSITION                                       TOTAL-FORCE (eV/Angst)
 -----------------------------------------------------------------------------------
      2.52194     -0.46531      8.68791        -0.000160      0.000170      0.000019
      3.18918      2.55238      9.45374        -0.000035      0.000078      0.000257
      2.31145      0.75683     11.29042        -0.000204     -0.000062     -0.000047
     -0.19544      0.57696      7.31482         0.000044     -0.000055      0.000000
     -0.02473      7.44698      4.58838        -0.000017     -0.000008      0.000024
     -0.60725      7.02315      9.79128        -0.000134      0.000027     -0.000120
     -0.10608      3.75176      9.68949         0.000122     -0.000164     -0.000236
      0.60395      2.55483      3.05629         0.000464     -0.000675     -0.001011
      3.24472      7.03767      5.90634         0.000056     -0.000069      0.000040
      1.43153      4.58821      5.07388         0.000685     -0.000526      0.000888
     -0.18574      0.22043      1.41172         0.000088     -0.000041     -0.000070
      1.52218      3.21118      2.62102        -0.000050      0.000500      0.001349
      2.94819      5.01286      8.06277        -0.000248     -0.000172      0.000109
      2.23862      7.71337      0.79688        -0.000111      0.000256      0.000017
      2.73497      5.52387     11.19179         0.000113      0.000100     -0.000010
     -0.07239      5.57275      7.36599         0.000093     -0.000060     -0.000014
     -0.45212      1.26741     11.54336         0.000192      0.000082      0.000067
      1.32291      3.54636      5.67401        -0.000702      0.000280     -0.001012
      2.76020      5.83316      2.95080         0.000075      0.000227     -0.000014
     -0.16018      5.34489      2.45543        -0.000006     -0.000121     -0.000100
      2.69768      1.53863      6.71405         0.000117      0.000088     -0.000008
      4.15313      3.65276      5.19807         0.000133     -0.000445     -0.000182
      3.15112      4.28609      0.25422         0.000072      0.000177     -0.000053
      3.06699      0.75848      3.48003        -0.000073     -0.000034      0.000139
      1.23688      5.48317      9.51610        -0.000126     -0.000014      0.000079
      1.16899      7.26385      6.43172         0.000015      0.000291      0.000100
      4.35707      5.61182      4.46110         0.000100     -0.000111      0.000103
      3.92711      6.18123      1.02319        -0.000031      0.000236     -0.000033
      1.05985      7.28812      2.72222        -0.000112      0.000046     -0.000031
     -1.52469     -0.60560     11.53844        -0.000069      0.000264      0.000059
     -1.39885      3.21613     11.29265         0.000055      0.000016     -0.000075
      1.43662      1.29393      9.42275         0.000278     -0.000182     -0.000114
     -1.25431      3.46431      7.80014        -0.000300     -0.000301     -0.000157
     -1.12045      0.97056      5.26424        -0.000021     -0.000019     -0.000120
     -1.61387      6.83126      7.96617         0.000059     -0.000068      0.000072
      3.69345      1.59128      1.09884        -0.000360      0.000289      0.000084
 -----------------------------------------------------------------------------------
    total drift:                               -0.002285      0.007663      0.000357
```

Strain 4 is ε₄ = 1.5%.

```
point 1
DAV:  21    -0.672719015468E+03    0.67342E-06   -0.11129E-05 12680   0.286E-02
   1 F= -.67271902E+03 E0= -.67271902E+03  d E =-.126542E-91  mag=     0.0000
  in kB      -2.17195    -0.09980    -0.59411     0.96354    -8.02683    -0.27415
  largest force 626.1 meV/Å
point 2
DAV:  12    -0.672731510645E+03   -0.80682E-06   -0.26395E-06  7832   0.120E-02
   1 F= -.67273151E+03 E0= -.67273151E+03  d E =-.223233E-51  mag=    -0.0000
  in kB      -2.03330    -0.77543    -0.39329     0.17226    -2.77346    -0.37501
  largest force 69.6 meV/Å
point 3
DAV:  11    -0.672731479524E+03   -0.37441E-06   -0.76563E-06 11656   0.151E-02
   1 F= -.67273148E+03 E0= -.67273148E+03  d E =-.823272E-45  mag=    -0.0000
  in kB      -1.34972    -0.87255    -0.34050     0.13760    -2.95168    -0.14074
  largest force 16.8 meV/Å
point 4
DAV:  11    -0.672731938738E+03   -0.18226E-07   -0.77331E-07  6944   0.658E-03
   1 F= -.67273194E+03 E0= -.67273194E+03  d E =-.826032E-40  mag=    -0.0000
  in kB      -1.75972    -0.94022    -0.45371     0.05265    -3.08673    -0.20694
  largest force 7.2 meV/Å
point 5
DAV:  14    -0.672732023334E+03   -0.45489E-07   -0.19482E-07  6048   0.336E-03
   1 F= -.67273202E+03 E0= -.67273202E+03  d E =-.808575E-39  mag=    -0.0000
  in kB      -1.75653    -0.94414    -0.45126     0.06161    -2.94275    -0.25436
  largest force 5.9 meV/Å
point 6
DAV:  14    -0.672732033106E+03    0.95315E-09   -0.61078E-08  6048   0.183E-03
   1 F= -.67273203E+03 E0= -.67273203E+03  d E =-.160232E-38  mag=    -0.0000
  in kB      -1.75790    -0.94708    -0.42534     0.05565    -2.92605    -0.22935
  largest force 3.5 meV/Å
point 7
DAV:  14    -0.672732042720E+03   -0.49185E-08   -0.46944E-08  6048   0.142E-03
   1 F= -.67273204E+03 E0= -.67273204E+03  d E =-.250213E-38  mag=    -0.0000
  in kB      -1.77546    -0.96183    -0.42943     0.05230    -2.90338    -0.23622
  largest force 3.8 meV/Å
point 8
DAV:  14    -0.672732048011E+03   -0.93933E-08   -0.40520E-08  6048   0.128E-03
   1 F= -.67273205E+03 E0= -.67273205E+03  d E =-.223534E-38  mag=    -0.0000
  in kB      -1.76380    -0.94749    -0.42543     0.04760    -2.89868    -0.23739
  largest force 3.2 meV/Å
point 9
DAV:  14    -0.672732051796E+03   -0.54279E-08   -0.40755E-08  6048   0.127E-03
   1 F= -.67273205E+03 E0= -.67273205E+03  d E =-.264826E-38  mag=    -0.0000
  in kB      -1.76914    -0.95332    -0.44738     0.04719    -2.90098    -0.23681
  largest force 2.0 meV/Å
point 10
DAV:  14    -0.672732051810E+03    0.44383E-09   -0.20833E-09  5988   0.309E-04
   1 F= -.67273205E+03 E0= -.67273205E+03  d E =-.265844E-38  mag=    -0.0000
  in kB      -1.77018    -0.95401    -0.44789     0.04735    -2.90103    -0.23695
  largest force 2.0 meV/Å
```

The last point's cell, positions and forces are:

```
  volume of cell :      545.18
      direct lattice vectors                 reciprocal lattice vectors
     5.612739500  0.005830700  0.002067000     0.178144061  0.008449111  0.036055455
    -0.388276200  7.969943200  0.050759800    -0.000132938  0.125419123  0.007192587
    -2.432201200 -0.701162700 12.181413400    -0.000029674 -0.000524054  0.082056191

 POSITION                                       TOTAL-FORCE (eV/Angst)
 -----------------------------------------------------------------------------------
      2.51953     -0.40540      8.76443        -0.000242      0.000220      0.000070
      3.20677      2.59384      9.54577         0.000152     -0.000092     -0.000207
      2.31000      0.81650     11.38707        -0.000145      0.000117     -0.000411
     -0.19694      0.63899      7.37641        -0.000247      0.000024     -0.000164
     -0.02555      7.51310      4.69371         0.000276     -0.000304      0.000350
     -0.61409      7.09352      9.93911         0.000076     -0.000021     -0.000138
     -0.09605      3.81348      9.80976        -0.000019     -0.000330     -0.000183
      0.60298      2.58208      3.09578         0.001094      0.000897     -0.000605
      3.24587      7.08970      6.03480         0.000056     -0.000141      0.000521
      1.41158      4.65032      5.16322         0.000282     -0.000230      0.000111
     -0.17795      0.21112      1.40456        -0.000037     -0.000177     -0.000317
      1.53362      3.22927      2.67361        -0.001357     -0.000984      0.001140
      2.96199      5.07602      8.21222        -0.000016     -0.000198      0.000145
      2.23868      7.70163      0.86523         0.000022      0.000176      0.000026
      2.72261      5.59828     11.36077         0.000223     -0.000082     -0.000145
     -0.06322      5.64346      7.50912         0.000047      0.000022     -0.000162
     -0.44634      1.33492     11.65352         0.000216      0.000135     -0.000248
      1.32021      3.60509      5.76075        -0.000612      0.000109      0.000194
      2.75236      5.86085      3.03307         0.000137      0.000278      0.000090
     -0.17127      5.38219      2.56242         0.000126      0.000390      0.000322
      2.69191      1.58122      6.77396        -0.000103      0.000279      0.000049
      4.15312      3.73159      5.32620         0.000426     -0.000064      0.000634
      3.10738      4.29942      0.29144         0.000245     -0.000122     -0.000473
      3.09668      0.77083      3.50099         0.000322     -0.000063     -0.000028
      1.24172      5.55337      9.66582         0.000005      0.000091     -0.000075
      1.16485      7.32733      6.54740         0.000127      0.000164     -0.000170
      4.33933      5.68448      4.55583        -0.000020     -0.000388     -0.000277
      3.92648      6.16592      1.09266        -0.000070     -0.000044     -0.000211
      1.05454      7.32444      2.81488        -0.000103      0.000104      0.000165
     -1.51719     -0.54178     11.64495        -0.000052      0.000164     -0.000191
     -1.40172      3.27125     11.39790        -0.000327      0.000102      0.000168
      1.44802      1.34987      9.51157        -0.000007     -0.000138     -0.000051
     -1.23343      3.53984      7.90837         0.000262     -0.000057     -0.000008
      4.47941      1.03273      5.32893        -0.000316      0.000036     -0.000441
     -1.61201      6.89960      8.10456        -0.000053      0.000003      0.000114
      3.70145      1.57272      1.08937        -0.000371      0.000125      0.000406
 -----------------------------------------------------------------------------------
    total drift:                               -0.002559      0.001011     -0.002403
```

Strain 4 reversed is ε₄ = −1.5%.

```
point 1
DAV:  21    -0.672720675439E+03    0.65037E-06   -0.10989E-05 12568   0.284E-02
   1 F= -.67272068E+03 E0= -.67272068E+03  d E =-.985136E-81  mag=    -0.0000
  in kB      -2.89434    -4.61081    -4.15881    -0.73142     7.67741     0.29915
  largest force 577.9 meV/Å
point 2
DAV:  12    -0.672732584616E+03   -0.58889E-06   -0.21293E-06  7696   0.129E-02
   1 F= -.67273258E+03 E0= -.67273258E+03  d E =-.356742E-58  mag=     0.0000
  in kB      -2.86409    -3.85939    -4.29550     0.04464     2.55224     0.37176
  largest force 41.1 meV/Å
point 3
DAV:  11    -0.672732477786E+03    0.55342E-06   -0.52853E-06 10432   0.138E-02
   1 F= -.67273248E+03 E0= -.67273248E+03  d E =-.474647E-44  mag=    -0.0000
  in kB      -3.63049    -3.79044    -4.42757     0.05769     2.72084     0.20180
  largest force 40.9 meV/Å
point 4
DAV:  11    -0.672733208655E+03   -0.41269E-07   -0.81974E-07  6800   0.670E-03
   1 F= -.67273321E+03 E0= -.67273321E+03  d E =-.539048E-44  mag=    -0.0000
  in kB      -3.17263    -3.79727    -4.29819     0.09671     2.92228     0.25058
  largest force 5.1 meV/Å
point 5
DAV:  14    -0.672733253404E+03   -0.11249E-07   -0.16030E-07  6048   0.315E-03
   1 F= -.67273325E+03 E0= -.67273325E+03  d E =-.681087E-43  mag=    -0.0000
  in kB      -3.26553    -3.84887    -4.36372     0.09383     2.77708     0.25956
  largest force 3.9 meV/Å
point 6
DAV:  14    -0.672733262743E+03   -0.75961E-08   -0.54849E-08  6048   0.175E-03
   1 F= -.67273326E+03 E0= -.67273326E+03  d E =-.642240E-43  mag=    -0.0000
  in kB      -3.19501    -3.84522    -4.35358     0.11834     2.76839     0.25930
  largest force 2.6 meV/Å
point 7
DAV:  14    -0.672733262770E+03    0.31287E-09   -0.19093E-09  6048   0.300E-04
   1 F= -.67273326E+03 E0= -.67273326E+03  d E =-.735134E-43  mag=    -0.0000
  in kB      -3.19536    -3.84525    -4.35357     0.11795     2.76846     0.25958
  largest force 2.5 meV/Å
```

The last point's cell, positions and forces are:

```
  volume of cell :      545.18
      direct lattice vectors                 reciprocal lattice vectors
     5.612739500  0.005800300  0.001979800     0.178144061  0.008990924  0.036186255
    -0.388276200  7.970078400 -0.068790400    -0.000132937  0.125541129  0.009074790
    -2.432201200 -0.883973100 12.193302000    -0.000029675  0.000706800  0.082057561

 POSITION                                       TOTAL-FORCE (eV/Angst)
 -----------------------------------------------------------------------------------
      2.51417     -0.53457      8.76650        -0.000043     -0.000268     -0.000134
      3.20351      2.46041      9.52986        -0.000167      0.000157     -0.000370
      2.30299      0.67130     11.40294        -0.000434     -0.000067     -0.000555
     -0.19616      0.50325      7.39133         0.000126     -0.000265     -0.000427
     -0.02222      7.38947      4.58253         0.000120     -0.000001      0.000076
     -0.62165      6.95916      9.83475         0.000080     -0.000078     -0.000371
     -0.10042      3.67741      9.75519         0.000216     -0.000053     -0.000065
      0.59051      2.53738      3.08399         0.001402      0.000652      0.000870
      3.24655      6.96012      5.92344         0.000135      0.000110      0.000213
      1.45173      4.55173      5.08525        -0.001081     -0.000790      0.001162
     -0.18477      0.23042      1.41469         0.000091     -0.000091      0.000137
      1.49954      3.19092      2.62550        -0.002205     -0.001270     -0.000025
      2.95357      4.94161      8.12594         0.000326     -0.000054      0.001153
      2.23040      7.72137      0.74769        -0.000230      0.000050      0.000011
      2.71895      5.45286     11.25827         0.000022     -0.000001     -0.000123
     -0.06589      5.50311      7.42201         0.000015     -0.000197      0.000096
     -0.46154      1.18876     11.66967         0.000035      0.000701      0.000041
      1.35311      3.51239      5.69152         0.001512      0.000605     -0.001047
      2.75916      5.83681      2.91883         0.000107     -0.000115      0.000329
     -0.16747      5.34684      2.41734        -0.000239      0.000135      0.000351
      2.68725      1.46902      6.77016         0.000072      0.000278     -0.000157
      4.18506      3.61564      5.23866        -0.000326     -0.000091     -0.000121
      3.15582      4.30037      0.20385        -0.000577      0.000422     -0.000235
      3.08557      0.73965      3.50863        -0.000157      0.000010      0.000055
      1.23283      5.42328      9.56846        -0.000256      0.000287      0.000283
      1.16240      7.18697      6.44195         0.000093     -0.000433     -0.000363
      4.34803      5.55505      4.43185         0.000043     -0.000210      0.000021
      3.92660      6.19347      0.98170         0.000274     -0.000345      0.000203
      1.05041      7.29716      2.69266         0.000005     -0.000361     -0.000191
     -1.52530     -0.68652     11.66165         0.000079      0.000423      0.000205
     -1.39023      3.14119     11.36629        -0.000107      0.000343     -0.000253
      1.44122      1.21467      9.52632         0.000094      0.000084      0.000110
     -1.24889      3.39606      7.86533         0.000367     -0.000053     -0.000457
      4.48250      0.90384      5.33567         0.000128     -0.000310     -0.000486
     -1.61461      6.76471      7.99825         0.000420      0.000505      0.000210
      3.69261      1.59599      1.09296         0.000062      0.000292     -0.000145
 -----------------------------------------------------------------------------------
    total drift:                                0.004522     -0.006140      0.002130
```

Strain 5 is ε₅ = 1.5%.

```
point 1
DAV:  21    -0.672716697107E+03    0.68122E-06   -0.92242E-06 11808   0.250E-02
   1 F= -.67271670E+03 E0= -.67271670E+03  d E =-.280956E-13  mag=     0.0000
  in kB      -1.01983    -0.82067    -2.83535     0.78154    -0.43100    -9.04837
  largest force 390.8 meV/Å
point 2
DAV:  12    -0.672729539637E+03    0.14333E-06   -0.53452E-06 10952   0.203E-02
   1 F= -.67272954E+03 E0= -.67272954E+03  d E =-.263677-108  mag=    -0.0000
  in kB      -1.79597    -2.18622    -2.23071     0.63733    -0.48457    -4.01421
  largest force 32.0 meV/Å
point 3
DAV:  11    -0.672728357746E+03    0.15141E-05   -0.16924E-05 16240   0.222E-02
   1 F= -.67272836E+03 E0= -.67272836E+03  d E =-.968563E-69  mag=    -0.0000
  in kB      -2.89100    -2.75149    -2.64906     0.37322    -0.18304    -3.68657
  largest force 36.9 meV/Å
point 4
DAV:  11    -0.672729933830E+03    0.30008E-06   -0.25475E-06  8672   0.104E-02
   1 F= -.67272993E+03 E0= -.67272993E+03  d E =-.529957E-54  mag=    -0.0000
  in kB      -2.19656    -2.45300    -2.51570     0.51937    -0.35904    -3.95304
  largest force 6.8 meV/Å
point 5
DAV:  14    -0.672729981313E+03   -0.12362E-07   -0.84978E-08  6048   0.228E-03
   1 F= -.67272998E+03 E0= -.67272998E+03  d E =-.213426E-47  mag=    -0.0000
  in kB      -2.17221    -2.44419    -2.50462     0.55072    -0.35774    -3.89229
  largest force 4.7 meV/Å
point 6
DAV:  14    -0.672729998242E+03    0.10914E-09   -0.42860E-08  6048   0.139E-03
   1 F= -.67273000E+03 E0= -.67273000E+03  d E =-.181990E-45  mag=    -0.0000
  in kB      -2.19636    -2.44122    -2.51921     0.56035    -0.36203    -3.83367
  largest force 3.0 meV/Å
point 7
DAV:  14    -0.672729998257E+03    0.34197E-09   -0.22524E-09  6048   0.312E-04
   1 F= -.67273000E+03 E0= -.67273000E+03  d E =-.828986E-45  mag=    -0.0000
  in kB      -2.19764    -2.44236    -2.52009     0.56051    -0.36199    -3.83367
  largest force 2.9 meV/Å
```

The last point's cell, positions and forces are:

```
  volume of cell :      545.18
      direct lattice vectors                 reciprocal lattice vectors
     5.612754700  0.005815500  0.044118900     0.177883175  0.008719526  0.034784699
    -0.388343800  7.970010800 -0.011927400    -0.000193948  0.125473068  0.008134686
    -2.340796000 -0.792567900 12.169116200    -0.000645102  0.000091368  0.082057098

 POSITION                                       TOTAL-FORCE (eV/Angst)
 -----------------------------------------------------------------------------------
      2.57866     -0.47859      8.78834         0.000662     -0.000422     -0.001017
      3.28833      2.52182      9.56820         0.000984     -0.000330     -0.001646
      2.38653      0.73979     11.40670        -0.000410      0.000202     -0.000191
     -0.14259      0.57040      7.37123        -0.000075     -0.000498      0.000003
      0.02003      7.44221      4.63848        -0.000098      0.000189      0.000703
     -0.54718      7.03230      9.87273         0.000157      0.000046     -0.000711
     -0.02449      3.75148      9.78128        -0.000426     -0.000726     -0.000776
      0.59961      2.56487      3.08551        -0.000980      0.002004     -0.001231
      3.29833      7.01929      6.00935        -0.000194      0.000102      0.000251
      1.48310      4.58150      5.12967         0.000793      0.000797      0.001449
     -0.18558      0.23047      1.41149         0.000091     -0.000425     -0.000059
      1.52200      3.21871      2.65486        -0.000415     -0.001534      0.002439
      3.02836      5.00069      8.20020         0.001035      0.000210     -0.000751
      2.23349      7.71353      0.81875        -0.000291     -0.000127     -0.000250
      2.80670      5.52858     11.32975        -0.000010     -0.000430     -0.000829
      0.00062      5.57284      7.45958         0.000392     -0.000220     -0.000239
     -0.36869      1.26633     11.65943        -0.000430      0.000273      0.000395
      1.39121      3.53736      5.72876        -0.000809      0.000243     -0.001533
      2.77962      5.85589      3.01228         0.000091     -0.000114      0.000991
     -0.14824      5.37012      2.46875        -0.000164      0.000040      0.001125
      2.74471      1.52378      6.81512         0.000216     -0.000301     -0.000317
      4.22551      3.67079      5.32015         0.000387     -0.000021      0.000712
      3.10529      4.31617      0.26840        -0.000217     -0.000174      0.000177
      3.11647      0.75761      3.53781        -0.000145      0.000337      0.001041
      1.30785      5.49214      9.64182        -0.000035      0.001029      0.000243
      1.21728      7.25834      6.49444        -0.000228     -0.000191     -0.000382
      4.37896      5.61464      4.52181        -0.000146     -0.000317     -0.000773
      3.92936      6.18062      1.07091        -0.000429      0.000112     -0.000370
      1.07081      7.31784      2.75186        -0.000044     -0.000853     -0.000591
     -1.43592     -0.60957     11.64290         0.000013     -0.000228      0.000138
     -1.32434      3.20581     11.37559         0.001438      0.000812      0.000019
      1.52418      1.28433      9.52980        -0.000123      0.000644      0.000127
     -1.15808      3.46997      7.87957        -0.001870     -0.000472      0.000978
     -1.08704      0.95759      5.32051        -0.000396      0.000201      0.000007
     -1.55160      6.82863      8.03910         0.000182      0.000125      0.000880
      3.68957      1.58746      1.11923         0.001493      0.000018     -0.000011
 -----------------------------------------------------------------------------------
    total drift:                               -0.000610     -0.001231      0.000826
```

Strain 5 reversed is ε₅ = −1.5%.

```
point 1
DAV:  21    -0.672716520952E+03    0.65124E-06   -0.12863E-05 13320   0.305E-02
   1 F= -.67271652E+03 E0= -.67271652E+03  d E =-.309819E-75  mag=    -0.0000
  in kB      -3.57621    -3.83584    -1.45977    -0.56645     0.14334     9.14408
  largest force 368.5 meV/Å
point 2
DAV:  12    -0.672729668110E+03    0.80640E-06   -0.11660E-05 12920   0.271E-02
   1 F= -.67272967E+03 E0= -.67272967E+03  d E =-.168294E-58  mag=    -0.0000
  in kB      -2.70757    -2.34565    -2.01425    -0.39137     0.28753     4.02623
  largest force 23.9 meV/Å
point 3
DAV:  12    -0.672728986925E+03   -0.89292E-06   -0.76631E-06 11320   0.160E-02
   1 F= -.67272899E+03 E0= -.67272899E+03  d E =-.506780E-48  mag=    -0.0000
  in kB      -1.99996    -1.88702    -2.05264    -0.16446    -0.06682     3.87509
  largest force 34.2 meV/Å
point 4
DAV:  11    -0.672729934061E+03    0.64612E-06   -0.24070E-06  8168   0.115E-02
   1 F= -.67272993E+03 E0= -.67272993E+03  d E =-.281157E-38  mag=    -0.0000
  in kB      -2.73932    -2.26580    -2.21370    -0.34263     0.14502     3.96815
  largest force 6.1 meV/Å
point 5
DAV:  14    -0.672729959338E+03   -0.20424E-07   -0.75193E-08  6048   0.209E-03
   1 F= -.67272996E+03 E0= -.67272996E+03  d E =-.204399E-36  mag=    -0.0000
  in kB      -2.66563    -2.30031    -2.23521    -0.33941     0.11994     3.89324
  largest force 4.6 meV/Å
point 6
DAV:  14    -0.672729973146E+03   -0.96697E-08   -0.80218E-08  6048   0.212E-03
   1 F= -.67272997E+03 E0= -.67272997E+03  d E =-.130920E-35  mag=    -0.0000
  in kB      -2.70804    -2.27334    -2.21049    -0.35840     0.12281     3.87870
  largest force 2.4 meV/Å
point 7
DAV:  14    -0.672729973182E+03   -0.69849E-09   -0.20582E-09  6048   0.314E-04
   1 F= -.67272997E+03 E0= -.67272997E+03  d E =-.181045E-35  mag=    -0.0000
  in kB      -2.70734    -2.27304    -2.20983    -0.35842     0.12305     3.87854
  largest force 2.4 meV/Å
```

The last point's cell, positions and forces are:

```
  volume of cell :      545.18
      direct lattice vectors                 reciprocal lattice vectors
     5.612724300  0.005815500 -0.040072100     0.178424989  0.008719527  0.037457011
    -0.388208600  7.970010800 -0.006103200    -0.000071943  0.125473068  0.008132691
    -2.523606400 -0.792567900 12.205599200     0.000585750  0.000091368  0.082056653

 POSITION                                       TOTAL-FORCE (eV/Angst)
 -----------------------------------------------------------------------------------
      2.45649     -0.46200      8.74517        -0.000616     -0.000078      0.000532
      3.11977      2.53515      9.50664         0.000388      0.000210      0.001233
      2.22982      0.75303     11.38446        -0.000225     -0.000795     -0.000198
     -0.25059      0.57065      7.39686        -0.000102      0.000284      0.000217
     -0.06845      7.45971      4.63879         0.000248     -0.000443     -0.000791
     -0.68755      7.01736      9.90118        -0.000476      0.000157      0.000190
     -0.17185      3.73769      9.78316         0.000075      0.000437     -0.000131
      0.59272      2.55326      3.10015         0.002383      0.000320     -0.000464
      3.19343      7.03012      5.94905        -0.000014      0.000059     -0.000063
      1.37979      4.61831      5.11750        -0.000444     -0.000638     -0.001334
     -0.17666      0.21337      1.40713        -0.000431      0.000203     -0.000073
      1.50443      3.19998      2.63810        -0.001162     -0.000424     -0.001122
      2.88694      5.01609      8.13686        -0.000436      0.000379      0.000287
      2.23646      7.71175      0.79333         0.000304     -0.000053      0.000060
      2.63538      5.52305     11.28994         0.000027      0.000303      0.000598
     -0.13024      5.57249      7.46990         0.000314      0.000198     -0.000127
     -0.53607      1.25755     11.65884        -0.000213      0.000181      0.000705
      1.28471      3.57806      5.72302         0.000074      0.001183      0.000997
      2.73145      5.84279      2.93984        -0.000092     -0.000229     -0.000544
     -0.19092      5.36036      2.51120        -0.000516      0.000107     -0.000916
      2.63468      1.52667      6.73116         0.000122     -0.000161      0.000363
      4.11390      3.67499      5.24545         0.000200     -0.000086      0.000071
      3.15639      4.28520      0.22849         0.000742      0.000061     -0.000115
      3.06507      0.75564      3.47155        -0.000322     -0.000009     -0.001084
      1.16786      5.48224      9.59301         0.000045     -0.000818     -0.000375
      1.11002      7.25576      6.49542        -0.000158      0.000562      0.000109
      4.30856      5.62347      4.46693        -0.000450      0.000975      0.000670
      3.92337      6.18053      1.00328         0.000389     -0.000775      0.000249
      1.03393      7.30440      2.75644         0.000398      0.000455      0.000594
     -1.60615     -0.61769     11.66292         0.000397     -0.000119     -0.000751
     -1.46832      3.20576     11.38800        -0.000210     -0.001541      0.000086
      1.36486      1.28054      9.50861         0.000146     -0.000378      0.000959
     -1.32441      3.46489      7.89320        -0.000070      0.000443     -0.000358
      4.43613      0.97255      5.30072         0.000163      0.000923      0.000833
     -1.67481      6.83440      8.06414        -0.000339     -0.000118     -0.000492
      3.70494      1.58343      1.06291        -0.000140     -0.000776      0.000185
 -----------------------------------------------------------------------------------
    total drift:                               -0.001473      0.006507      0.001226
```

Strain 6 is ε₆ = 1.5%.

```
point 1
DAV:  21    -0.672714468558E+03    0.73772E-06   -0.10979E-05 12616   0.278E-02
   1 F= -.67271447E+03 E0= -.67271447E+03  d E =-.432671E-59  mag=     0.0000
  in kB      -4.01413    -2.96074    -2.95734    -9.97762     0.72260     0.66753
  largest force 533.3 meV/Å
point 2
DAV:  11    -0.672731045541E+03   -0.32200E-06   -0.14031E-05 15184   0.181E-02
   1 F= -.67273105E+03 E0= -.67273105E+03  d E =-.171445E-52  mag=    -0.0000
  in kB      -2.42235    -2.46239    -2.93204    -3.68007    -0.02254     0.50073
  largest force 32.1 meV/Å
point 3
DAV:  11    -0.672731160181E+03    0.37630E-06   -0.24476E-06  8608   0.105E-02
   1 F= -.67273116E+03 E0= -.67273116E+03  d E =-.175488E-37  mag=    -0.0000
  in kB      -3.10751    -2.63185    -3.03227    -3.15681    -0.10213     0.37949
  largest force 31.8 meV/Å
point 4
DAV:  11    -0.672731677159E+03    0.63024E-07   -0.11043E-06  7296   0.705E-03
   1 F= -.67273168E+03 E0= -.67273168E+03  d E =-.670620E-39  mag=    -0.0000
  in kB      -2.72030    -2.60066    -2.93482    -3.19782    -0.20577     0.47042
  largest force 10.7 meV/Å
point 5
DAV:  14    -0.672731713059E+03   -0.10667E-07   -0.81563E-08  6048   0.239E-03
   1 F= -.67273171E+03 E0= -.67273171E+03  d E =-.477985E-38  mag=    -0.0000
  in kB      -2.79733    -2.62385    -2.96859    -3.22822    -0.15794     0.47418
  largest force 4.2 meV/Å
point 6
DAV:  14    -0.672731728886E+03   -0.73051E-08   -0.55302E-08  6048   0.160E-03
   1 F= -.67273173E+03 E0= -.67273173E+03  d E =-.299133E-38  mag=    -0.0000
  in kB      -2.74809    -2.63065    -2.94690    -3.19818    -0.16544     0.47382
  largest force 2.8 meV/Å
point 7
DAV:  14    -0.672731728912E+03   -0.81491E-09   -0.28992E-09  6048   0.393E-04
   1 F= -.67273173E+03 E0= -.67273173E+03  d E =-.307336E-38  mag=    -0.0000
  in kB      -2.74905    -2.63119    -2.94786    -3.19798    -0.16558     0.47401
  largest force 2.7 meV/Å
```

The last point's cell, positions and forces are:

```
  volume of cell :      545.18
      direct lattice vectors                 reciprocal lattice vectors
     5.612783100  0.047911000  0.002023400     0.178088683  0.007383861  0.036118824
    -0.328501100  7.967098700 -0.009015300    -0.001074045  0.125481124  0.008133231
    -2.438145500 -0.810809400 12.187357700    -0.000030362  0.000091596  0.082052260

 POSITION                                       TOTAL-FORCE (eV/Angst)
 -----------------------------------------------------------------------------------
      2.51244     -0.45082      8.76812         0.000379      0.000160     -0.000319
      3.23140      2.56410      9.54540        -0.000229      0.000169     -0.000103
      2.30398      0.76762     11.38979        -0.000122     -0.000603      0.000001
     -0.19822      0.55880      7.38217        -0.000060     -0.000279      0.000003
      0.02605      7.45069      4.64038        -0.000264      0.000150      0.000178
     -0.56879      7.01591      9.89060        -0.000062     -0.000144     -0.000395
     -0.06833      3.75062      9.78976        -0.000041      0.000509      0.000292
      0.59441      2.55281      3.09149         0.000794      0.001711     -0.000507
      3.29606      7.05508      5.98203        -0.000016      0.000043     -0.000162
      1.46672      4.61363      5.10174        -0.000265      0.000310      0.000479
     -0.18331      0.20986      1.40102         0.000274     -0.000061      0.000112
      1.51069      3.20126      2.64048        -0.002102     -0.001710      0.000376
      3.00325      5.04059      8.16025        -0.000027     -0.000305     -0.000482
      2.29479      7.72671      0.80584        -0.000146     -0.000091      0.000014
      2.77297      5.54438     11.30302        -0.000019     -0.000245      0.000014
     -0.01067      5.56106      7.47055         0.000188     -0.000279     -0.000037
     -0.45689      1.25649     11.67359         0.000045      0.000026     -0.000361
      1.37570      3.56975      5.70165         0.000386     -0.000443     -0.001215
      2.80852      5.85595      2.96855        -0.000047      0.000193      0.000272
     -0.11257      5.36893      2.49006         0.000058      0.000111      0.000145
      2.69569      1.56667      6.81663        -0.000198      0.000081      0.000388
      4.20762      3.71790      5.29786         0.000364      0.000254      0.000044
      3.17543      4.31882      0.24819        -0.000340     -0.000291      0.000521
      3.08064      0.76829      3.50996        -0.000012      0.000150      0.000217
      1.28383      5.49217      9.61761         0.000083      0.000546      0.000417
      1.21407      7.24480      6.49850         0.000004      0.000128     -0.000079
      4.39570      5.65739      4.48950        -0.000239     -0.000109     -0.000166
      3.98346      6.20444      1.02960        -0.000011      0.000136     -0.000210
      1.10700      7.31965      2.75319        -0.000185     -0.000183     -0.000376
     -1.52693     -0.62598     11.65331        -0.000076     -0.000302      0.000234
     -1.37105      3.21583     11.38772         0.000494      0.000038      0.000443
      1.47491      1.31936      9.50447         0.000015     -0.000079     -0.000463
     -1.20351      3.45469      7.89002         0.000284      0.000015      0.000734
      4.46573      1.00123      5.33720         0.000335     -0.000268     -0.000323
     -1.55774      6.82059      8.05532        -0.000008     -0.000024      0.000181
      3.68656      1.61484      1.08030         0.000764      0.000685      0.000133
 -----------------------------------------------------------------------------------
    total drift:                               -0.000112      0.006273     -0.002831
```

Strain 6 reversed is ε₆ = −1.5%.

```
point 1
DAV:  21    -0.672713625963E+03    0.53622E-06   -0.11703E-05 12888   0.299E-02
   1 F= -.67271363E+03 E0= -.67271363E+03  d E =-.124680-117  mag=    -0.0000
  in kB      -0.56155    -1.30050    -1.73020    10.20642    -0.96909    -0.68221
  largest force 573.4 meV/Å
point 2
DAV:  11    -0.672730206270E+03   -0.92050E-06   -0.13370E-05 15352   0.187E-02
   1 F= -.67273021E+03 E0= -.67273021E+03  d E =-.916575E-65  mag=     0.0000
  in kB      -1.84431    -1.44569    -1.49781     4.00790    -0.19564    -0.52702
  largest force 60.9 meV/Å
point 3
DAV:  11    -0.672729910586E+03    0.21638E-06   -0.39704E-06  9448   0.124E-02
   1 F= -.67272991E+03 E0= -.67272991E+03  d E =-.234737E-50  mag=     0.0000
  in kB      -1.41131    -1.76215    -1.69683     3.45503    -0.16469    -0.32222
  largest force 29.4 meV/Å
point 4
DAV:  11    -0.672730757980E+03    0.11628E-06   -0.20175E-06  7968   0.101E-02
   1 F= -.67273076E+03 E0= -.67273076E+03  d E =-.356419E-44  mag=     0.0000
  in kB      -1.89985    -1.83919    -1.75747     3.55158    -0.08704    -0.41960
  largest force 9.1 meV/Å
point 5
DAV:  14    -0.672730792658E+03   -0.10834E-07   -0.63825E-08  6048   0.182E-03
   1 F= -.67273079E+03 E0= -.67273079E+03  d E =-.797120E-43  mag=     0.0000
  in kB      -1.92778    -1.82111    -1.72180     3.49308    -0.10996    -0.40388
  largest force 5.3 meV/Å
point 6
DAV:  14    -0.672730800613E+03   -0.63665E-08   -0.60226E-08  6048   0.170E-03
   1 F= -.67273080E+03 E0= -.67273080E+03  d E =-.305465E-42  mag=     0.0000
  in kB      -1.93900    -1.82703    -1.74898     3.50562    -0.10880    -0.42101
  largest force 1.9 meV/Å
point 7
DAV:  14    -0.672730800623E+03   -0.23283E-09   -0.26886E-09  6048   0.342E-04
   1 F= -.67273080E+03 E0= -.67273080E+03  d E =-.385512E-42  mag=     0.0000
  in kB      -1.93788    -1.82558    -1.74806     3.50564    -0.10881    -0.42075
  largest force 1.8 meV/Å
```

The last point's cell, positions and forces are:

```
  volume of cell :      545.18
      direct lattice vectors                 reciprocal lattice vectors
     5.612695900 -0.036280000  0.002023400     0.178219482  0.010056173  0.036118822
    -0.448051300  7.972922900 -0.009015300     0.000808155  0.125479129  0.008133231
    -2.426256900 -0.774326400 12.187357700    -0.000028991  0.000091151  0.082052260

 POSITION                                       TOTAL-FORCE (eV/Angst)
 -----------------------------------------------------------------------------------
      2.52243     -0.49046      8.76340        -0.000421      0.000096      0.000290
      3.17830      2.49417      9.53156         0.001038     -0.000546      0.000609
      2.30940      0.72229     11.39924        -0.000163      0.000613      0.000138
     -0.19228      0.58031      7.38625        -0.000123      0.000120     -0.000330
     -0.07404      7.45331      4.63707        -0.000261     -0.000025     -0.000081
     -0.66795      7.03090      9.88393        -0.000042      0.000182      0.000473
     -0.12670      3.73827      9.77369        -0.000177      0.000156      0.000982
      0.59450      2.56620      3.09388         0.000006     -0.000485     -0.001407
      3.19513      6.99690      5.97633         0.000134     -0.000025     -0.000233
      1.39583      4.58471      5.14370         0.000579     -0.000188     -0.000186
     -0.17948      0.23413      1.41816        -0.000189      0.000117     -0.000243
      1.51505      3.21324      2.64991         0.000571      0.000147      0.001173
      2.91097      4.97567      8.17452         0.000164      0.000035      0.000439
      2.17333      7.69854      0.80783         0.000282      0.000308     -0.000151
      2.66629      5.50796     11.31684        -0.000052      0.000232      0.000173
     -0.11961      5.58345      7.45832        -0.000400      0.000675      0.000041
     -0.45072      1.26704     11.64504        -0.000290      0.000064      0.000893
      1.30045      3.54426      5.74857        -0.000893      0.000853      0.000553
      2.70157      5.84272      2.98442        -0.000085      0.000177     -0.000416
     -0.22683      5.36361      2.49010        -0.000091     -0.000289     -0.000601
      2.69018      1.49219      6.73975         0.000258     -0.000113     -0.000499
      4.13275      3.62955      5.26636         0.000496     -0.000461      0.000274
      3.09069      4.27995      0.24864         0.000171      0.000205     -0.000131
      3.10291      0.74398      3.50116        -0.000214     -0.000335     -0.000431
      1.19132      5.48301      9.61659         0.000344     -0.001594     -0.000638
      1.11309      7.26295      6.49182        -0.000001      0.000076      0.000688
      4.29125      5.58278      4.49893         0.000536      0.000283      0.000221
      3.86794      6.15701      1.04531         0.000504     -0.000347      0.000307
      0.99786      7.30474      2.75453         0.000239      0.000249      0.000487
     -1.51644     -0.60147     11.65291        -0.000102      0.000198     -0.000037
     -1.41879      3.19738     11.37611        -0.000530      0.000398     -0.000836
      1.41627      1.24738      9.53080         0.000234     -0.000368     -0.000670
     -1.28043      3.47868      7.88192        -0.000000      0.000320     -0.000867
     -1.11488      0.97209      5.32737        -0.000451     -0.000365      0.000100
     -1.66899      6.84182      8.04769        -0.000260      0.000144      0.000303
      3.70802      1.55601      1.10123        -0.000811     -0.000507     -0.000385
 -----------------------------------------------------------------------------------
    total drift:                                0.003429     -0.001469     -0.002756
```

### From the stresses to their changes

With a finite basis, VASP's normal stresses carry an offset, which its energies don't, and which falls as one over the volume. It can be read from any strain that changes the volume, provided that both its cells settled and stayed in the same state. Between the two signs, Simpson's rule gives the work per volume as (σ₊ + 4σ₀ + σ₋)·ε/3, and the excess of that over the rise in energy per volume, divided by the change in relative volume, is the offset.

| strain | work (MPa) | rise in energy (MPa) | change in relative volume | offset (GPa) |
| --- | --- | --- | --- | --- |
| 1 | 4.69 | -0.43 | 0.020 | 0.256 |
| 2 | 4.40 | -0.78 | 0.020 | 0.259 |
| 3 | 4.74 | -0.38 | 0.020 | 0.256 |

Their median, 0.256 GPa, times the unstrained volume over the cell's own, is taken off every normal stress from here on. The values span 0.003 GPa. That leaves the unstrained cell with a stress of -0.004 -0.018 -0.018 0.013 -0.003 -0.009 GPa.

Strain 1. Less the offset, the relaxed stress is 1.072 0.303 0.401 -0.034 -0.019 0.010 GPa, and the opposite strain's -1.184 -0.376 -0.466 0.063 0.015 -0.041. Half their difference is 1.128 0.340 0.433 -0.048 -0.017 0.026 GPa. From the first points, with the atoms clamped, it is 1.985 0.874 0.846 -0.024 -0.083 0.116 GPa. The atoms relaxed away from where the strain put them. Taking half the difference between the two signs, the root mean square and the largest shift of each element are, in mÅ: O 19.4 and 44.8; F 13.9 and 18.6; Cd 10.9 and 15.2; Pb 11.0 and 11.0; Bi 28.9 and 54.1.

Strain 2. Less the offset, the relaxed stress is 0.306 0.754 0.313 -0.082 0.004 0.021 GPa, and the opposite strain's -0.366 -0.899 -0.388 0.108 -0.007 -0.034. Half their difference is 0.336 0.826 0.350 -0.095 0.006 0.028 GPa. From the first points, with the atoms clamped, it is 0.875 2.095 0.748 -0.151 -0.098 0.057 GPa. The atoms relaxed away from where the strain put them. Taking half the difference between the two signs, the root mean square and the largest shift of each element are, in mÅ: O 18.2 and 34.1; F 29.9 and 45.8; Cd 10.7 and 13.9; Pb 5.3 and 5.3; Bi 23.5 and 33.7.

Strain 3. Less the offset, the relaxed stress is 0.415 0.322 0.907 -0.116 0.010 0.033 GPa, and the opposite strain's -0.444 -0.375 -0.952 0.143 -0.009 -0.049. Half their difference is 0.430 0.349 0.929 -0.130 0.010 0.041 GPa. From the first points, with the atoms clamped, it is 0.848 0.748 1.915 -0.119 0.049 0.042 GPa. The atoms relaxed away from where the strain put them. Taking half the difference between the two signs, the root mean square and the largest shift of each element are, in mÅ: O 15.8 and 30.9; F 25.9 and 40.9; Cd 14.5 and 23.9; Pb 8.8 and 8.8; Bi 18.0 and 27.0.

Strain 4. Less the offset, the relaxed stress is -0.079 -0.161 -0.212 0.290 0.024 -0.005 GPa, and the opposite strain's 0.063 0.128 0.179 -0.277 -0.026 -0.012. Half their difference is -0.071 -0.145 -0.195 0.283 0.025 0.004 GPa. From the first points, with the atoms clamped, it is -0.036 -0.226 -0.178 0.785 0.029 -0.085 GPa. The atoms relaxed away from where the strain put them. Taking half the difference between the two signs, the root mean square and the largest shift of each element are, in mÅ: O 17.1 and 27.1; F 23.4 and 32.4; Cd 22.8 and 37.1; Pb 16.0 and 16.0; Bi 20.2 and 26.7.

Strain 5. Less the offset, the relaxed stress is -0.037 -0.012 -0.004 0.036 0.383 -0.056 GPa, and the opposite strain's 0.014 -0.029 -0.035 -0.012 -0.388 0.036. Half their difference is -0.025 0.008 0.016 0.024 0.386 -0.046 GPa. From the first points, with the atoms clamped, it is -0.128 -0.151 0.069 0.029 0.910 -0.067 GPa. The atoms relaxed away from where the strain put them. Taking half the difference between the two signs, the root mean square and the largest shift of each element are, in mÅ: O 14.5 and 23.9; F 20.9 and 31.7; Cd 11.1 and 16.1; Pb 4.9 and 4.9; Bi 14.0 and 24.3.

Strain 6. Less the offset, the relaxed stress is 0.019 0.007 0.038 0.017 -0.047 0.320 GPa, and the opposite strain's -0.063 -0.074 -0.082 0.011 0.042 -0.351. Half their difference is 0.041 0.040 0.060 0.003 -0.045 0.335 GPa. From the first points, with the atoms clamped, it is 0.173 0.083 0.061 -0.085 -0.067 1.009 GPa. The atoms relaxed away from where the strain put them. Taking half the difference between the two signs, the root mean square and the largest shift of each element are, in mÅ: O 16.1 and 31.8; F 24.3 and 42.9; Cd 12.4 and 18.5; Pb 1.1 and 1.1; Bi 22.4 and 34.6.

### Checks

The energies give a second estimate of each strain's stiffness, ε·Cε/|ε|², which owes nothing to the stresses. It can be much noisier, since the number of plane waves changes in steps with the cell, and so is only a check against gross errors. The sag is the work done on a cell, by the trapezoid rule, less its rise in energy, as a mean over the two signs. It is near zero if the response is linear, and large if the atoms or electrons fell into another state.

| strain | stiffness from the stresses (GPa) | from the energies (GPa) | mean sag (meV/atom) | largest shift of an atom (mÅ) | largest stress that the fit misses (GPa) |
| --- | --- | --- | --- | --- | --- |
| 1 | 112.8 | 111.8 | 0.005 | 59.0 | 0.002 |
| 2 | 82.6 | 81.2 | 0.007 | 47.9 | 0.002 |
| 3 | 92.9 | 92.2 | 0.004 | 41.4 | 0.002 |
| 4 | 18.9 | 18.2 | 0.007 | 37.6 | 0.001 |
| 5 | 25.7 | 25.2 | 0.005 | 32.0 | 0.001 |
| 6 | 22.3 | 21.9 | 0.005 | 50.2 | 0.001 |

To test the k-mesh, strain 1's relaxed cells were calculated again on a 5×4×2 mesh, without relaxing further. Less the offset, the stress came out, in GPa, as:

```
strain 1          1.0733 0.3042 0.4015 -0.0342 -0.0187 0.0098
strain 1 reversed -1.1846 -0.3766 -0.4660 0.0629 0.0151 -0.0413
```

Divided by the strain's smallest component, 1%, the change in half their difference moves a constant by at most 0.08 GPa.

To test the strain's size, strain 6 was repeated at half of it.

For ε₆ = 0.75%, the points were:

```
point 1
DAV:  21    -0.672733403046E+03    0.62038E-06   -0.10944E-05 12704   0.275E-02
   1 F= -.67273340E+03 E0= -.67273340E+03  d E =-.633916E-99  mag=     0.0000
  in kB      -3.41026    -2.81295    -2.75760    -4.94843     0.28926     0.35872
  largest force 267.6 meV/Å
point 2
DAV:  11    -0.672737528270E+03   -0.39738E-06   -0.67408E-06  9800   0.126E-02
   1 F= -.67273753E+03 E0= -.67273753E+03  d E =-.376551E-68  mag=    -0.0000
  in kB      -2.53788    -2.50993    -2.66386    -1.82316    -0.07762     0.28572
  largest force 22.1 meV/Å
point 3
DAV:  10    -0.672737245983E+03    0.11813E-05   -0.17483E-05 15120   0.202E-02
   1 F= -.67273725E+03 E0= -.67273725E+03  d E =-.103806E-50  mag=    -0.0000
  in kB      -3.06887    -2.62288    -2.79147    -1.52707    -0.09950     0.17591
  largest force 29.4 meV/Å
point 4
DAV:  10    -0.672737682429E+03   -0.23525E-06   -0.10910E-05 12280   0.159E-02
   1 F= -.67273768E+03 E0= -.67273768E+03  d E =-.988308E-45  mag=    -0.0000
  in kB      -2.71674    -2.53776    -2.69097    -1.67383    -0.14670     0.25416
  largest force 3.7 meV/Å
point 5
DAV:  14    -0.672737696586E+03   -0.16735E-09   -0.51087E-08  6048   0.174E-03
   1 F= -.67273770E+03 E0= -.67273770E+03  d E =-.679304E-41  mag=    -0.0000
  in kB      -2.73725    -2.57554    -2.69809    -1.57987    -0.15042     0.24167
  largest force 2.6 meV/Å
point 6
DAV:  14    -0.672737696597E+03   -0.12224E-08   -0.18422E-09  6048   0.277E-04
   1 F= -.67273770E+03 E0= -.67273770E+03  d E =-.788141E-40  mag=    -0.0000
  in kB      -2.73659    -2.57510    -2.69790    -1.57978    -0.15053     0.24179
  largest force 2.7 meV/Å
```

For ε₆ = −0.75%, the points were:

```
point 1
DAV:  21    -0.672733213298E+03    0.68644E-06   -0.11642E-05 12872   0.295E-02
   1 F= -.67273321E+03 E0= -.67273321E+03  d E =-.438715E-86  mag=    -0.0000
  in kB      -1.67089    -1.97125    -2.13358     5.14114    -0.55504    -0.31703
  largest force 285.7 meV/Å
point 2
DAV:  11    -0.672737389637E+03   -0.78481E-06   -0.48781E-06  9000   0.116E-02
   1 F= -.67273739E+03 E0= -.67273739E+03  d E =-.371508E-66  mag=     0.0000
  in kB      -2.24804    -2.00112    -1.94950     2.02320    -0.13839    -0.23224
  largest force 26.2 meV/Å
point 3
DAV:  11    -0.672736793835E+03    0.49502E-06   -0.23631E-06  8368   0.993E-03
   1 F= -.67273679E+03 E0= -.67273679E+03  d E =-.115062E-48  mag=     0.0000
  in kB      -1.86070    -2.19094    -2.08840     1.69590    -0.16078    -0.10276
  largest force 38.1 meV/Å
point 4
DAV:  11    -0.672737467756E+03   -0.70213E-08   -0.10175E-06  7048   0.740E-03
   1 F= -.67273747E+03 E0= -.67273747E+03  d E =-.115386E-41  mag=     0.0000
  in kB      -2.21179    -2.21235    -2.12067     1.92696    -0.11503    -0.18128
  largest force 4.7 meV/Å
point 5
DAV:  14    -0.672737503051E+03   -0.19441E-07   -0.11870E-07  6048   0.247E-03
   1 F= -.67273750E+03 E0= -.67273750E+03  d E =-.468479E-42  mag=     0.0000
  in kB      -2.15070    -2.15834    -2.05246     1.82980    -0.11481    -0.16441
  largest force 3.9 meV/Å
point 6
DAV:  14    -0.672737528204E+03   -0.11256E-07   -0.78816E-08  6048   0.178E-03
   1 F= -.67273753E+03 E0= -.67273753E+03  d E =-.134422E-41  mag=     0.0000
  in kB      -2.22418    -2.16274    -2.07904     1.79223    -0.10039    -0.19061
  largest force 2.1 meV/Å
point 7
DAV:  14    -0.672737528235E+03   -0.13097E-09   -0.25039E-09  6048   0.294E-04
   1 F= -.67273753E+03 E0= -.67273753E+03  d E =-.136063E-41  mag=     0.0000
  in kB      -2.22403    -2.16283    -2.07910     1.79218    -0.10041    -0.19069
  largest force 1.3 meV/Å
```

Less the offset, the relaxed stress is 0.017 0.001 0.013 0.015 -0.024 0.158 GPa, and the opposite strain's -0.034 -0.040 -0.048 0.010 0.019 -0.179. Half their difference is 0.026 0.021 0.031 0.003 -0.022 0.169 GPa. Doubled, that is 0.051 0.041 0.062 0.005 -0.043 0.337 GPa, against the whole strain's 0.041 0.040 0.060 0.003 -0.045 0.335. The difference has a part of 0.0045 GPa that is common to the three normal stresses, and at most 0.0062 GPa besides. The first is read as noise in the pressure, which any strain would have, and over a normal strain of 1% it is 0.45 GPa in a constant. The second holds noise as well as any curvature, and over the whole strain's smallest component, 1.5%, it is 0.41 GPa.

### The tensor

A least-squares fit of a tensor with the crystal's symmetry to all these stresses has 15 to spare. It leaves at most 0.18 GPa unexplained in a constant, and a standard deviation of 0.11 GPa. With the atoms relaxed it is, in GPa:

```
   112.8     33.8     43.2     -4.8     -1.7      2.7
    33.8     82.6     34.9     -9.6      0.6      2.7
    43.2     34.9     92.9    -13.0      1.0      4.0
    -4.8     -9.6    -13.0     18.9      1.6      0.2
    -1.7      0.6      1.0      1.6     25.7     -3.0
     2.7      2.7      4.0      0.2     -3.0     22.3
```

With the atoms clamped it is:

```
   198.5     87.5     84.7     -2.4     -8.4     11.5
    87.5    209.5     74.8    -15.0    -10.0      5.6
    84.7     74.8    191.5    -11.9      4.7      4.1
    -2.4    -15.0    -11.9     52.3      1.9     -5.6
    -8.4    -10.0      4.7      1.9     60.6     -4.5
    11.5      5.6      4.1     -5.6     -4.5     67.3
```

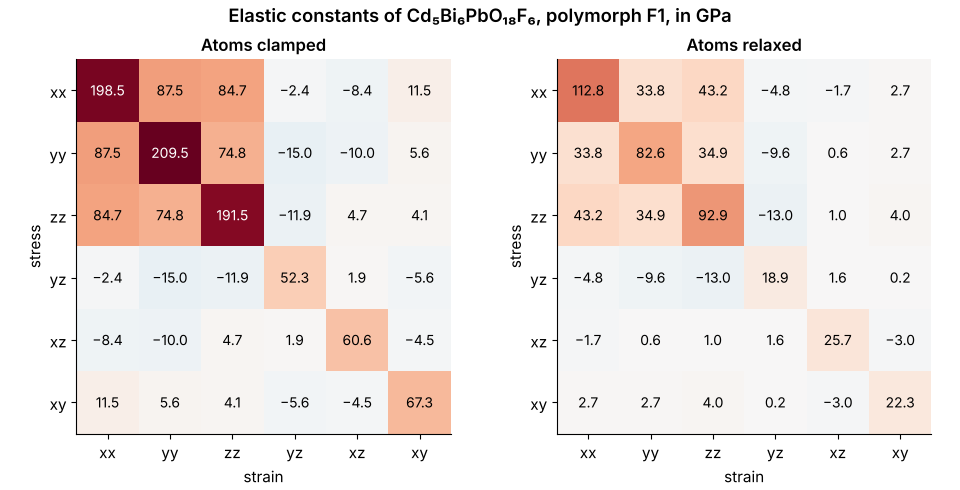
The elastic constants of polymorph F1 in GPa, with the atoms carried along by the strain (left) and after they relax (right). The atoms' own relaxation lowers the six diagonal constants by 43 to 67%.

The error bar of a constant is taken as the root of the summed squares of the fit's scatter, the change with the mesh and the change with the size of the strain, which is √(0.11² + 0.08² + 0.41²) = 0.43 GPa. A constant with an index of 1, 2 or 3 also has the noise in the pressure, which makes √(0.43² + 0.45²) = 0.63 GPa. It covers those alone, as far as the runs here test them. It leaves out the cutoff, the Fourier grids, the limit on forces, the stress left in the unstrained cell, the functional's error and the effect of temperature.

A crystal is mechanically stable if every strain costs energy, which needs all six eigenvalues to be positive in Kelvin's form, where each shear's row and column is multiplied by √2. They are 29.5, 41.9, 52.5, 55.0, 66.6 and 176.8 GPa. It is mechanically stable, since the tensor's least eigenvalue is 29.5 GPa, for a strain in the proportions ε₁ = −0.11, ε₂ = 0.11, ε₃ = 0.24, ε₄ = 1, ε₅ = −0.27, ε₆ = −0.26. This tests uniform strains only. The atoms relax within each strained cell's own size and symmetry, so an unstable vibration need not show.

### A polycrystal's moduli

The compliance is the tensor's inverse. In 1/TPa it is:

```
   11.40    -3.00    -4.42    -1.78     1.11    -0.03
   -3.00    15.48    -3.73     4.62    -0.81    -1.00
   -4.42    -3.73    15.41     7.75    -1.56    -2.08
   -1.78     4.62     7.75    60.58    -4.73    -2.96
    1.11    -0.81    -1.56    -4.73    40.02     5.71
   -0.03    -1.00    -2.08    -2.96     5.71    46.05
```

Voigt's bound gives every grain the same strain. With A = C₁₁ + C₂₂ + C₃₃ = 288.4, B = C₁₂ + C₁₃ + C₂₃ = 111.9 and D = C₄₄ + C₅₅ + C₆₆ = 67.0 GPa, the bulk modulus is (A + 2B)/9 = 56.9 GPa and the shear modulus (A − B + 3D)/15 = 25.2 GPa. Reuss's bound gives every grain the same stress. The same sums of the compliance are A′ = 42.29, B′ = -11.16 and D′ = 146.66 per TPa, so the bulk modulus is 1/(A′ + 2B′) = 50.1 GPa and the shear modulus 15/(4A′ − 4B′ + 3D′) = 22.9 GPa.

Hill's means of the two bounds are K = 53.5 GPa and G = 24.1 GPa. Young's modulus is then 9KG/(3K + G) = 62.7 GPa, and Poisson's ratio (3K − 2G)/(6K + 2G) = 0.304. The universal index of anisotropy comes from the ratios of the bounds, as 5 × 25.156/22.945 + 56.911/50.062 − 6 = 0.62, where an isotropic solid has 0.

Pugh's ratio K/G is 2.22. The larger it is, the more easily the crystal shears for its resistance to compression.

### How it depends on direction

Written with four indices, C_ijkl is the entry of Voigt's matrix, and S_ijkl is that of the compliance above, halved for each of its two pairs of indices that is a shear. Along a unit vector n, Young's modulus is 1/(S_ijkl n_i n_j n_k n_l), and the linear compressibility, by which a pressure shortens that direction, is S_ijkk n_i n_j. The shear modulus and Poisson's ratio also depend on a second direction at right angles, so the table has their ranges. The squares of the three sound speeds are the eigenvalues of C_ijkl n_j n_l over the density. The directions are those of the conventional cell.

| direction | Young's modulus (GPa) | linear compressibility (1/TPa) | shear modulus (GPa) | Poisson's ratio | sound speeds (km/s) |
| --- | --- | --- | --- | --- | --- |
| [1 0 0] | 87.7 | 3.97 | 20.2 to 27.3 | 0.23 to 0.43 | 1.67, 1.93, 3.91 |
| [0 1 0] | 64.1 | 8.88 | 16.3 to 22.1 | 0.18 to 0.25 | 1.53, 1.74, 3.37 |
| [0 0 1] | 66.9 | 6.68 | 16.2 to 27.1 | 0.21 to 0.35 | 1.50, 1.93, 3.64 |
| [1 1 0] | 61.1 | 5.88 | 19.6 to 28.7 | 0.28 to 0.36 | 1.70, 2.02, 3.49 |
| [1 −1 0] | 56.6 | 8.50 | 17.1 to 30.7 | 0.17 to 0.35 | 1.57, 2.06, 3.31 |
| [1 0 1] | 70.8 | 6.16 | 16.6 to 26.2 | 0.22 to 0.34 | 1.53, 1.90, 3.64 |
| [1 0 −1] | 66.7 | 6.27 | 16.5 to 30.5 | 0.20 to 0.38 | 1.51, 2.05, 3.68 |
| [0 1 1] | 37.2 | 12.46 | 23.4 to 24.6 | 0.21 to 0.32 | 1.78, 1.81, 2.96 |
| [0 1 −1] | 72.0 | 2.66 | 23.0 to 27.6 | 0.23 to 0.58 | 1.81, 1.94, 3.79 |
| [1 1 1] | 42.4 | 11.45 | 19.5 to 24.9 | 0.16 to 0.35 | 1.63, 1.82, 3.09 |
| [1 1 −1] | 73.6 | 2.68 | 21.6 to 29.9 | 0.29 to 0.52 | 1.76, 2.04, 3.82 |
| [1 −1 1] | 68.4 | 2.99 | 24.0 to 28.1 | 0.23 to 0.57 | 1.83, 1.95, 3.73 |
| [1 −1 −1] | 40.6 | 11.26 | 22.5 to 26.4 | 0.24 to 0.30 | 1.72, 1.91, 3.14 |

Over all directions, given as Cartesian unit vectors, Young's modulus runs from 35.2 GPa along (-0.23, 0.66, 0.72) to 89.0 GPa along (0.99, 0.04, -0.14), and the linear compressibility runs from 2.43 per TPa along (-0.38, -0.65, 0.66) to 13.61 per TPa along (-0.16, 0.75, 0.64). The shear modulus runs from 16.1 to 32.2 GPa, and Poisson's ratio from 0.14 to 0.63.

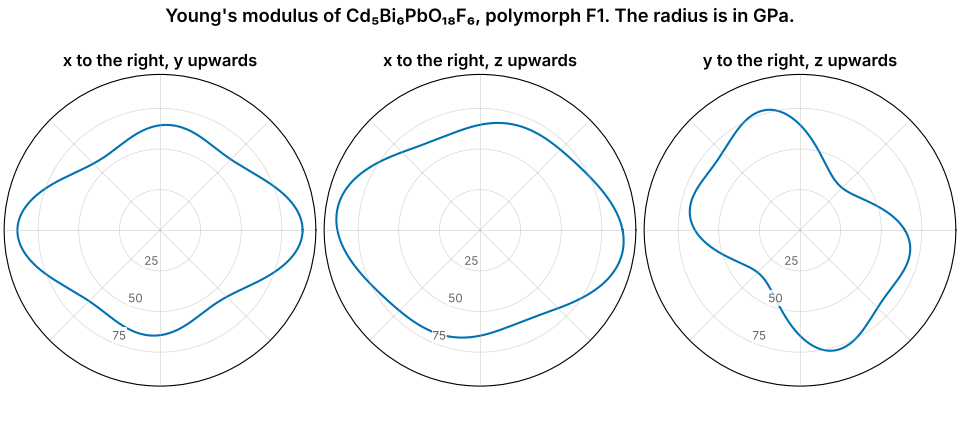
Young's modulus of polymorph F1 along each direction in the three Cartesian planes. An isotropic solid would give three equal circles. Over all directions, in these planes or not, it runs from 35.2 to 89.0 GPa.

### Sound and the Debye temperature

With the standard atomic masses, the cell's 2425.12 u in 545.21 Å³ make a density ρ of 7.386 g/cm³. In a polycrystal the longitudinal speed is √((K + 4G/3)/ρ) = 3.403 km/s and the transverse √(G/ρ) = 1.804 km/s. With these as v_l and v_t, Debye's mean speed is v = [(2/v_t³ + 1/v_l³)/3]^(−1/3) = 2.017 km/s. Averaging the single crystal's own 1/v³ over directions gives 1.992 km/s instead. With 36 atoms in the cell, Debye's wave number is k_D = (6π² N/V)^(1/3) = 1.5754 per Å, and the Debye temperature is ħ k_D v/k_B = 243 K. It governs the lattice's heat capacity at low temperatures, and ignores the optical branches.

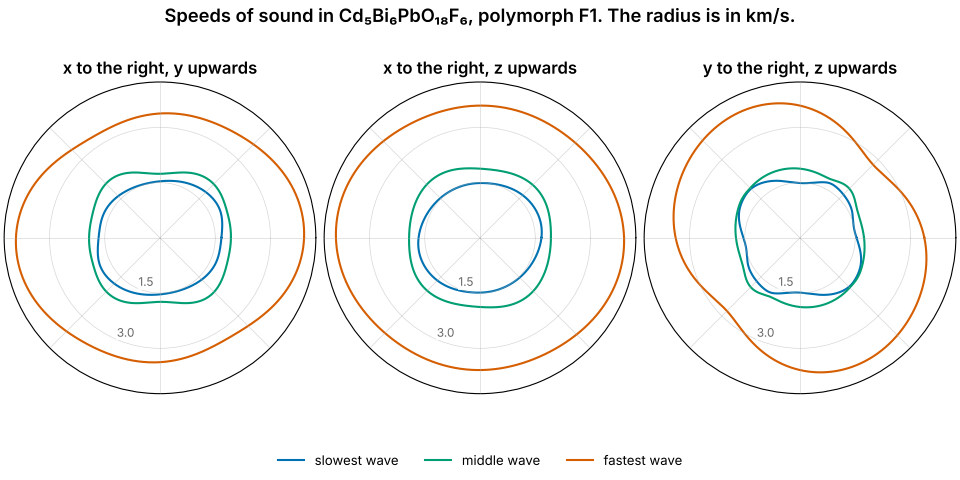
The phase speeds of the three sound waves of polymorph F1 along each direction in the three Cartesian planes. In these planes the slowest falls to 1.49 km/s, and the fastest reaches 3.92 km/s.

For error bars, the working above was repeated on 1,000 tensors. In each, every independent constant was shifted by a Gaussian draw with a standard deviation of 0.43 GPa. The noise in the pressure, 0.45 GPa, was drawn once for all the constants whose indices are both at most 3, and separately for each that has one such index. Half the range that holds the middle 68% of the results gives K = 53.5 ± 0.5 GPa, G = 24.1 ± 0.2 GPa, a Young's modulus of 62.7 ± 0.5 GPa, a Poisson's ratio of 0.304 ± 0.002, a longitudinal speed of 3.40 ± 0.01 km/s, a transverse speed of 1.80 ± 0.01 km/s and a Debye temperature of 243 ± 1 K. These leave out the uncertainty of Hill's mean itself, which the bounds put within ±3.4 GPa for K and ±1.1 GPa for G.

### Films

A film that is held to a substrate has an equal strain e in its plane and no stress on its faces. Its energy per volume is M e², where M is the plane's biaxial modulus, and its strain along the normal is proportional to e. The tensor gives these for the low-index planes:

| plane | biaxial modulus (GPa) | normal strain over e | energy at a misfit of 2% (meV/atom) |
| --- | --- | --- | --- |
| (1 0 0) | 92.9 | -0.73 | 3.5 |
| (0 1 0) | 117.6 | -0.79 | 4.4 |
| (0 0 1) | 98.3 | -0.81 | 3.7 |
| (1 1 0) | 84.5 | -0.91 | 3.2 |
| (1 0 1) | 89.8 | -0.81 | 3.4 |
| (1 0 −1) | 94.9 | -0.67 | 3.6 |
| (1 −1 0) | 93.1 | -0.85 | 3.5 |
| (0 1 1) | 105.4 | -1.29 | 4.0 |
| (0 1 −1) | 87.0 | -0.82 | 3.3 |
| (1 1 1) | 89.7 | -0.96 | 3.4 |
| (1 1 −1) | 79.6 | -0.86 | 3.0 |
| (1 −1 1) | 84.5 | -0.88 | 3.2 |
| (1 −1 −1) | 100.2 | -0.92 | 3.8 |

### How far to trust it

These are the constants of a perfect crystal at 0 K without vibrations. Warming usually softens a crystal, and pores soften a polycrystal much more. No error bar here covers the functional's own error. The cell has no centre of inversion, so a strain may polarise it. These constants are at zero electric field, and the sound speeds leave out the stiffening that such a polarisation would bring.

## Compression and biaxial strain of Cd5Bi6PbO18F6, polymorph F1

The elastic constants hold for small strains. These calculations go further, to see how the crystal stiffens under pressure, which of its bonds give way, and what it would cost to hold it to a substrate. They also follow its gap.

This polymorph has several orderings, and the values are for one of them: F1-1, 36 atoms in P1, standing for 60% of the weight at 300 K.

### The set-up

The settings and the unstrained structure are those of the elastic constants: VASP with plane waves up to 600 eV and r²SCAN+rVV10, in a cell of 36 atoms with a 4×3×2 k-mesh. There is no spin–orbit coupling. The spins are in the lowest collinear order that fits this cell. A larger cell may hold a lower one. Normal stresses first have the finite basis's offset taken off, which the strained cells put at 0.256 GPa, with tension positive, times the unstrained volume over the cell's own. The unstrained cell keeps a stress of -0.004 -0.018 -0.018 0.013 -0.003 -0.009 GPa, with tension positive and in the order xx, yy, zz, yz, xz, xy. All pressures, stresses and energies here are counted from the unstrained cell's. A gap is the least over the k-mesh and the two k-points at which an earlier k-mesh had its band edges, so an edge that moved elsewhere, or to another k-point that was equivalent before the strain, would be missed. The k-points are in the calculated cell's reciprocal vectors. A relaxation starts from a guess in the open learned potential PET-OMat, as far as that stays near the start, and DFT takes it to forces under 10 meV/Å, or 20 after eight points. One that doesn't get there may end by repeating its best geometry. For each point the listings have VASP's last cycle, its energy in eV and its stress, and then the largest force. The stress is in kbar, in the order xx, yy, zz, xy, yz, zx, and is positive in compression, so a tenth of the mean of the first three is a pressure in GPa. The unstrained cell's last point was:

```
DAV:  14    -0.672739633193E+03   -0.16735E-09   -0.29168E-09  5958   0.383E-04
   1 F= -.67273963E+03 E0= -.67273963E+03  d E =-.115940E-40  mag=    -0.0000
  in kB      -2.51856    -2.38064    -2.38743     0.08560    -0.13188     0.03307
```

The levels, in eV, are:

```
on the mesh  k = 0.0000 0.0000 0.5000  spin 2  highest filled 1.8431  lowest empty 3.6743
on the mesh  k = 0.0000 0.0000 0.0000  spin 2  highest filled 1.8064  lowest empty 3.6737
at an edge   k = 0.0000 0.0000 0.5000  spin 1  highest filled 1.8389  lowest empty 3.8346
at an edge   k = 0.0000 0.3333 0.0000  spin 1  highest filled 1.7750  lowest empty 3.8168
at an edge   k = 0.0000 0.0000 0.5000  spin 2  highest filled 1.8431  lowest empty 3.6742
at an edge   k = 0.0000 0.3333 0.0000  spin 2  highest filled 1.7740  lowest empty 3.6756
```

The gap is 3.6737 − 1.8431 = 1.8306 eV.

### Under pressure

At each pressure the cell and the atoms relax to the least enthalpy, E + PV. The cell keeps its atoms and whatever symmetry it has, so a transition that needs a larger or less symmetric one would not show. Space groups are those found within 0.01 Å.

At a target of 1.50 GPa the points were:

```
point 1
DAV:  20    -0.672085063508E+03    0.14399E-05   -0.15317E-05 16128   0.250E-02
   1 F= -.67208506E+03 E0= -.67208506E+03  d E =-.363628E-67  mag=     0.0000
  in kB      11.50554    22.00213    17.67930    -4.73261     3.57840     2.47432
  largest force 3367.3 meV/Å
point 2
DAV:  12    -0.672420268200E+03   -0.13904E-05   -0.54549E-06 11456   0.208E-02
   1 F= -.67242027E+03 E0= -.67242027E+03  d E =-.171359E-73  mag=    -0.0000
  in kB       7.99788    13.76106    12.19521    -1.95553     0.67735     0.63256
  largest force 1053.7 meV/Å
point 3
DAV:  12    -0.672449212067E+03   -0.15101E-05   -0.41123E-06 10384   0.161E-02
   1 F= -.67244921E+03 E0= -.67244921E+03  d E =-.640919E-49  mag=     0.0000
  in kB      11.94131     7.82895     7.72863    -2.07387     3.84717     3.59604
  largest force 2744.4 meV/Å
point 4
DAV:  12    -0.672522331297E+03   -0.17371E-05   -0.49754E-06 10936   0.167E-02
   1 F= -.67252233E+03 E0= -.67252233E+03  d E =-.742223E-60  mag=    -0.0000
  in kB       4.80599    12.09151    11.04223    -0.51819    -3.20938    -1.54797
  largest force 1563.4 meV/Å
point 5
DAV:  11    -0.672546896636E+03   -0.31541E-07   -0.11559E-05 13408   0.187E-02
   1 F= -.67254690E+03 E0= -.67254690E+03  d E =-.349724E-51  mag=     0.0000
  in kB      15.48410    14.47813    13.29151     2.81901    -2.06100    -0.49608
  largest force 1518.2 meV/Å
point 6
DAV:  11    -0.672158741674E+03   -0.15838E-05   -0.14138E-05 13792   0.217E-02
   1 F= -.67215874E+03 E0= -.67215874E+03  d E =-.615254E-29  mag=    -0.0000
  in kB       4.42812     2.70598     8.39918    -4.58280    10.95111     3.47130
  largest force 5726.6 meV/Å
point 7
DAV:  13    -0.672578024409E+03   -0.51355E-06   -0.14898E-06  7272   0.885E-03
   1 F= -.67257802E+03 E0= -.67257802E+03  d E =-.249283E-43  mag=     0.0000
  in kB      11.14952    12.42374    12.18604    -0.22194     0.31233     0.50624
  largest force 652.1 meV/Å
point 8
DAV:  10    -0.672600891404E+03   -0.11350E-06   -0.15828E-05 14128   0.176E-02
   1 F= -.67260089E+03 E0= -.67260089E+03  d E =-.877889E-36  mag=     0.0000
  in kB       8.00634    11.87779    12.47707    -0.75453    -0.04471     0.52890
  largest force 944.8 meV/Å
point 9
DAV:  11    -0.672618949173E+03   -0.82599E-06   -0.50379E-06 10952   0.113E-02
   1 F= -.67261895E+03 E0= -.67261895E+03  d E =-.509348E-32  mag=     0.0000
  in kB       9.06169     7.82883    10.22605    -1.31457     2.01882     0.87703
  largest force 1546.1 meV/Å
point 10
DAV:  11    -0.672642728956E+03    0.47687E-06   -0.15694E-05 15240   0.239E-02
   1 F= -.67264273E+03 E0= -.67264273E+03  d E =-.420983E-46  mag=     0.0000
  in kB      13.04145    11.22105    11.45070     0.54821     0.01128    -0.07279
  largest force 496.0 meV/Å
point 11
DAV:  11    -0.672643508531E+03   -0.16434E-05   -0.48809E-06 10888   0.141E-02
   1 F= -.67264351E+03 E0= -.67264351E+03  d E =-.372987E-42  mag=     0.0000
  in kB       9.00307    12.26925    11.90466    -1.46439     0.25490     0.69084
  largest force 1173.2 meV/Å
point 12
DAV:  11    -0.672651755369E+03   -0.50568E-07   -0.38747E-06 10288   0.139E-02
   1 F= -.67265176E+03 E0= -.67265176E+03  d E =-.772447E-42  mag=    -0.0000
  in kB      11.99538    12.60982    12.14237    -0.23581     0.43556     0.07701
  largest force 251.0 meV/Å
point 13
DAV:  11    -0.672655079906E+03    0.12584E-05   -0.67477E-06 12488   0.168E-02
   1 F= -.67265508E+03 E0= -.67265508E+03  d E =-.422789E-47  mag=    -0.0000
  in kB      11.76906    11.80164    12.30499    -0.17463     0.59384    -0.00991
  largest force 366.9 meV/Å
point 14
DAV:  11    -0.672660240806E+03   -0.28237E-06   -0.27450E-06  8768   0.109E-02
   1 F= -.67266024E+03 E0= -.67266024E+03  d E =-.167476E-46  mag=    -0.0000
  in kB      11.60688    12.71763    12.59348    -0.16362    -0.22040    -0.19267
  largest force 271.2 meV/Å
point 15
DAV:  10    -0.672659427975E+03   -0.89129E-06   -0.72332E-06 11568   0.127E-02
   1 F= -.67265943E+03 E0= -.67265943E+03  d E =-.113432E-44  mag=    -0.0000
  in kB      11.81703    12.06591    12.39629    -0.13473     0.19328    -0.21271
  largest force 263.3 meV/Å
point 16
DAV:   9    -0.672662239516E+03    0.12260E-05   -0.76450E-06 11864   0.132E-02
   1 F= -.67266224E+03 E0= -.67266224E+03  d E =-.792490E-49  mag=    -0.0000
  in kB      12.11360    13.05070    12.73076     0.20462    -0.58798    -0.29034
  largest force 232.8 meV/Å
point 17
DAV:  11    -0.672664840881E+03   -0.37337E-06   -0.26476E-06  8216   0.938E-03
   1 F= -.67266484E+03 E0= -.67266484E+03  d E =-.950843E-49  mag=    -0.0000
  in kB      11.86254    12.53593    12.72979     0.00155    -0.37832    -0.17325
  largest force 207.3 meV/Å
point 18
DAV:  10    -0.672663583733E+03   -0.31271E-06   -0.14594E-05 14480   0.198E-02
   1 F= -.67266358E+03 E0= -.67266358E+03  d E =-.698737E-48  mag=    -0.0000
  in kB      12.02927    12.59035    12.69604     0.10446    -0.25630    -0.11739
  largest force 154.6 meV/Å
point 19
DAV:   8    -0.672664451495E+03    0.96195E-07   -0.43053E-06 10600   0.149E-02
   1 F= -.67266445E+03 E0= -.67266445E+03  d E =-.239238E-48  mag=    -0.0000
  in kB      12.11756    12.72683    12.60404     0.20610    -0.30686    -0.26236
  largest force 123.5 meV/Å
point 20
DAV:  12    -0.672652113549E+03   -0.12713E-05   -0.78745E-06 13320   0.181E-02
   1 F= -.67265211E+03 E0= -.67265211E+03  d E =-.296115E-44  mag=    -0.0000
  in kB      11.12695    13.73193    12.37887    -0.18701    -0.10038     0.03682
  largest force 455.4 meV/Å
point 21
DAV:  12    -0.672666455170E+03   -0.17580E-05   -0.87270E-06 12624   0.161E-02
   1 F= -.67266646E+03 E0= -.67266646E+03  d E =-.578145E-48  mag=     0.0000
  in kB      12.57864    13.02970    12.75930     0.31352    -0.47299    -0.27323
  largest force 144.6 meV/Å
point 22
DAV:   9    -0.672668925016E+03   -0.11402E-06   -0.13741E-05 11768   0.193E-02
   1 F= -.67266893E+03 E0= -.67266893E+03  d E =-.226607E-47  mag=     0.0000
  in kB      11.34975    12.64672    12.18493    -0.31497    -0.33781     0.05051
  largest force 396.5 meV/Å
point 23
DAV:  21    -0.672668926034E+03    0.49479E-06   -0.80235E-06 10744   0.240E-02
   1 F= -.67266893E+03 E0= -.67266893E+03  d E =-.453358E-16  mag=     0.0000
  in kB      11.33127    12.63636    12.19011    -0.30270    -0.34987     0.06016
  largest force 397.1 meV/Å
point 24
DAV:  11    -0.672674487583E+03   -0.48728E-06   -0.63143E-06 11056   0.142E-02
   1 F= -.67267449E+03 E0= -.67267449E+03  d E =-.352313-129  mag=     0.0000
  in kB      12.44240    12.18017    12.30091    -0.05819    -0.16576     0.06007
  largest force 123.3 meV/Å
point 25
DAV:  11    -0.672670790704E+03   -0.11523E-05   -0.91789E-06 13416   0.139E-02
   1 F= -.67267079E+03 E0= -.67267079E+03  d E =-.520943E-70  mag=     0.0000
  in kB      12.31793    12.03650    12.29812    -0.09070     0.09739     0.19096
  largest force 180.7 meV/Å
point 26
DAV:  11    -0.672671817257E+03   -0.18020E-06   -0.21649E-06  7368   0.915E-03
   1 F= -.67267182E+03 E0= -.67267182E+03  d E =-.347323E-57  mag=    -0.0000
  in kB      12.33002    12.54488    12.61035     0.03009    -0.06171     0.09153
  largest force 53.4 meV/Å
point 27
DAV:   8    -0.672672025526E+03   -0.64913E-06   -0.70028E-06 11576   0.176E-02
   1 F= -.67267203E+03 E0= -.67267203E+03  d E =-.389047E-53  mag=     0.0000
  in kB      12.23168    12.56167    12.64612     0.03120    -0.12651     0.08842
  largest force 59.5 meV/Å
point 28
DAV:  12    -0.672657082116E+03   -0.11806E-05   -0.63810E-06 11656   0.171E-02
   1 F= -.67265708E+03 E0= -.67265708E+03  d E =-.944017E-54  mag=     0.0000
  in kB      10.69176    11.64289    12.55763    -1.01387     0.43403     0.66822
  largest force 759.9 meV/Å
point 29
DAV:  12    -0.672672024699E+03   -0.90593E-06   -0.39482E-06  9800   0.143E-02
   1 F= -.67267202E+03 E0= -.67267202E+03  d E =-.121137E-55  mag=     0.0000
  in kB      12.66534    12.95277    12.78566     0.38521    -0.32836    -0.16960
  largest force 181.8 meV/Å
point 30
DAV:   8    -0.672672336309E+03   -0.98379E-06   -0.10248E-05 11960   0.225E-02
   1 F= -.67267234E+03 E0= -.67267234E+03  d E =-.654004E-52  mag=     0.0000
  in kB      12.36627    12.61920    12.61091     0.06489    -0.13143     0.03410
  largest force 14.4 meV/Å
```

The last point's cell, positions and forces are:

```
  volume of cell :      530.53
      direct lattice vectors                 reciprocal lattice vectors
     5.582515325  0.015535258  0.005389335     0.179071139  0.008761224  0.036463749
    -0.372261405  7.882195805 -0.065720347    -0.000362037  0.126927263  0.009134367
    -2.412950836 -0.874787328 12.060034419    -0.000081995  0.000687766  0.082951985

 POSITION                                       TOTAL-FORCE (eV/Angst)
 -----------------------------------------------------------------------------------
      2.51086     -0.50059      8.69624        -0.000376      0.001778     -0.001810
      3.14842      2.49938      9.46096         0.003174      0.000624      0.005025
      2.31292      0.70038     11.30534        -0.003332     -0.005675     -0.002648
     -0.18497      0.53348      7.31719         0.002327      0.000819     -0.002593
      0.01108      7.30905      4.52895        -0.001492     -0.000285     -0.001627
     -0.57913      6.88623      9.72870        -0.000790      0.003105     -0.000737
     -0.10811      3.64879      9.66984         0.001836      0.004299      0.001930
      0.58436      2.49389      3.04088         0.010492      0.003589     -0.000708
      3.25037      6.91673      5.84402         0.000414      0.001078     -0.001202
      1.44326      4.49394      5.02301        -0.004307     -0.002239      0.000150
     -0.17921      0.22154      1.41850        -0.000750     -0.000194     -0.001054
      1.50339      3.14542      2.59920        -0.008085     -0.003657     -0.000591
      2.92360      4.90259      7.98682         0.000363      0.001965     -0.000063
      2.24709      7.63396      0.74279        -0.000378     -0.001220     -0.000379
      2.75581      5.37647     11.12845         0.001334      0.000709     -0.000467
     -0.05749      5.43927      7.31049        -0.000585      0.000504      0.000667
     -0.43421      1.18580     11.53624        -0.003566      0.001903      0.002509
      1.31795      3.44976      5.61541        -0.000696     -0.013820      0.004155
      2.76482      5.72119      2.89300        -0.000521     -0.001289     -0.002206
     -0.13412      5.23764      2.38077        -0.000409      0.000415     -0.000875
      2.69704      1.50652      6.71933         0.004997      0.000872      0.004694
      4.13103      3.55198      5.15718        -0.007151      0.001601      0.007293
      3.20077      4.21924      0.20590         0.010296     -0.002840     -0.003830
      3.05432      0.74293      3.48331        -0.003603      0.003596     -0.000738
      1.24741      5.35496      9.45957         0.000086      0.001948     -0.000407
      1.18332      7.12554      6.38468        -0.000424     -0.001570     -0.000343
      4.36020      5.49436      4.40055        -0.001410     -0.000610     -0.000223
      3.92724      6.11933      0.97468         0.001617      0.000857      0.000176
      1.07774      7.18459      2.65911        -0.000086     -0.000547     -0.000394
     -1.50569     -0.67216     11.53718        -0.001619      0.000591     -0.000130
     -1.40443      3.14137     11.27897         0.000927      0.002065      0.001834
      1.38993      1.23365      9.45652         0.001751     -0.001176     -0.001545
     -1.25564      3.33617      7.77544         0.000459      0.000678     -0.001413
     -1.09723      0.92059      5.24813         0.000655      0.001265      0.000317
     -1.59111      6.70107      7.90371         0.000178      0.001675     -0.001209
      3.67236      1.61365      1.11255        -0.001326     -0.000818     -0.001558
 -----------------------------------------------------------------------------------
    total drift:                                0.015610     -0.008992      0.014095
```

The levels, in eV, are:

```
on the mesh  k = 0.0000 0.0000 0.5000  spin 2  highest filled 2.1240  lowest empty 3.8578
on the mesh  k = -0.2500 0.3333 0.0000  spin 2  highest filled 2.0601  lowest empty 3.8552
at an edge   k = 0.0000 0.0000 0.5000  spin 1  highest filled 2.1196  lowest empty 4.0551
at an edge   k = 0.0000 0.3333 0.0000  spin 1  highest filled 2.0568  lowest empty 4.0367
at an edge   k = 0.0000 0.0000 0.5000  spin 2  highest filled 2.1242  lowest empty 3.8576
at an edge   k = 0.0000 0.3333 0.0000  spin 2  highest filled 2.0561  lowest empty 3.8609
```

The gap is 3.8552 − 2.1242 = 1.7310 eV.

At a target of 4.00 GPa the points were:

```
point 1
DAV:  20    -0.671792086639E+03    0.51704E-06   -0.10165E-05 13008   0.209E-02
   1 F= -.67179209E+03 E0= -.67179209E+03  d E =-.588520-105  mag=     0.0000
  in kB      21.30221    36.23837    34.08407    -4.71882     0.81765     0.45777
  largest force 2578.6 meV/Å
point 2
DAV:  11    -0.672032364395E+03    0.66707E-06   -0.13657E-05 13040   0.220E-02
   1 F= -.67203236E+03 E0= -.67203236E+03  d E =-.198071E-96  mag=    -0.0000
  in kB      31.74930    34.89737    35.63231    -3.57637     1.26891     1.95565
  largest force 1918.5 meV/Å
point 3
DAV:  11    -0.671963073767E+03   -0.11510E-05   -0.13655E-05 12560   0.211E-02
   1 F= -.67196307E+03 E0= -.67196307E+03  d E =-.812002E-75  mag=    -0.0000
  in kB      35.58094    41.99203    41.53072     3.85152    -4.47683    -3.72152
  largest force 3929.5 meV/Å
point 4
DAV:  11    -0.672072641591E+03   -0.70526E-07   -0.12020E-05 12960   0.221E-02
   1 F= -.67207264E+03 E0= -.67207264E+03  d E =-.472500-102  mag=    -0.0000
  in kB      41.12899    37.84020    37.85435     0.06285    -0.65235     0.80887
  largest force 1467.3 meV/Å
point 5
DAV:  10    -0.672136369495E+03   -0.16813E-05   -0.11976E-05 12424   0.156E-02
   1 F= -.67213637E+03 E0= -.67213637E+03  d E =-.431328E-81  mag=     0.0000
  in kB      33.60166    36.12425    37.50897    -2.00365     0.32645     1.39642
  largest force 885.6 meV/Å
point 6
DAV:  11    -0.672168580622E+03   -0.14893E-05   -0.62689E-06 12136   0.124E-02
   1 F= -.67216858E+03 E0= -.67216858E+03  d E =-.281230E-54  mag=    -0.0000
  in kB      29.04445    33.82543    36.90287    -3.96910     1.75374     2.16185
  largest force 1671.8 meV/Å
point 7
DAV:  15    -0.672237639774E+03   -0.48940E-06   -0.15394E-06  6848   0.121E-02
   1 F= -.67223764E+03 E0= -.67223764E+03  d E =-.318759E-82  mag=    -0.0000
  in kB      34.22228    34.08544    35.18154    -0.98783     0.32665     0.14864
  largest force 1171.3 meV/Å
point 8
DAV:  12    -0.672169229888E+03   -0.11177E-05   -0.67845E-06 11896   0.179E-02
   1 F= -.67216923E+03 E0= -.67216923E+03  d E =-.152501-108  mag=     0.0000
  in kB      32.90693    45.66871    39.05590     3.55130    -5.76823    -2.74668
  largest force 3618.2 meV/Å
point 9
DAV:  12    -0.672257109315E+03   -0.14738E-05   -0.57362E-06 10992   0.150E-02
   1 F= -.67225711E+03 E0= -.67225711E+03  d E =-.176085-105  mag=    -0.0000
  in kB      37.54139    38.14436    37.42479     0.70276    -0.85733    -0.43857
  largest force 283.1 meV/Å
point 10
DAV:  11    -0.672276205653E+03   -0.12835E-05   -0.68022E-06 11696   0.123E-02
   1 F= -.67227621E+03 E0= -.67227621E+03  d E =-.243768E-94  mag=     0.0000
  in kB      34.65179    37.08309    37.79913    -0.69428    -0.03921     0.17330
  largest force 768.1 meV/Å
point 11
DAV:  11    -0.672285833240E+03   -0.80318E-06   -0.10364E-05 13560   0.177E-02
   1 F= -.67228583E+03 E0= -.67228583E+03  d E =-.689565E-81  mag=    -0.0000
  in kB      35.37372    35.33287    37.50205    -0.56196     1.37094     0.38375
  largest force 899.5 meV/Å
point 12
DAV:  12    -0.672253640017E+03   -0.85989E-06   -0.12632E-05 14232   0.337E-02
   1 F= -.67225364E+03 E0= -.67225364E+03  d E =-.117454E-88  mag=     0.0000
  in kB      33.35347    36.16723    38.15864    -2.88662     0.37191     1.21320
  largest force 1411.8 meV/Å
point 13
DAV:  13    -0.672299734582E+03   -0.15596E-05   -0.27812E-06  8392   0.109E-02
   1 F= -.67229973E+03 E0= -.67229973E+03  d E =-.206064-108  mag=     0.0000
  in kB      37.97284    39.15684    38.05950     1.01199    -1.16069    -0.40564
  largest force 491.9 meV/Å
point 14
DAV:  10    -0.672308385864E+03   -0.19973E-07   -0.11450E-05 12912   0.166E-02
   1 F= -.67230839E+03 E0= -.67230839E+03  d E =-.546414-103  mag=    -0.0000
  in kB      35.24214    36.34849    36.57339    -0.95641     0.31316     0.48743
  largest force 654.3 meV/Å
point 15
DAV:  11    -0.672311461197E+03    0.17501E-05   -0.92339E-06 12272   0.191E-02
   1 F= -.67231146E+03 E0= -.67231146E+03  d E =-.321486E-91  mag=    -0.0000
  in kB      36.44669    36.49791    37.09451    -0.06056     0.28060    -0.04673
  largest force 270.3 meV/Å
point 16
DAV:  11    -0.672309983736E+03   -0.23258E-06   -0.42661E-06  9328   0.114E-02
   1 F= -.67230998E+03 E0= -.67230998E+03  d E =-.285842-106  mag=    -0.0000
  in kB      36.91849    37.46949    37.31726     0.11567    -0.23917    -0.16456
  largest force 142.2 meV/Å
point 17
DAV:  10    -0.672303558379E+03    0.84508E-06   -0.14515E-05 14968   0.262E-02
   1 F= -.67230356E+03 E0= -.67230356E+03  d E =-.279824-108  mag=    -0.0000
  in kB      36.63644    37.64247    37.46869    -0.25209    -0.21638     0.14067
  largest force 362.9 meV/Å
point 18
DAV:  11    -0.672302513029E+03   -0.29887E-06   -0.58349E-06 11000   0.121E-02
   1 F= -.67230251E+03 E0= -.67230251E+03  d E =-.822933-110  mag=    -0.0000
  in kB      37.22352    37.35193    37.58886    -0.11439    -0.16181     0.01567
  largest force 231.6 meV/Å
point 19
DAV:  13    -0.672305148873E+03   -0.12082E-05   -0.59803E-06 10544   0.216E-02
   1 F= -.67230515E+03 E0= -.67230515E+03  d E =-.541099-112  mag=     0.0000
  in kB      38.14341    38.09561    37.87760     0.49324    -0.79954    -0.31121
  largest force 180.7 meV/Å
point 20
DAV:  13    -0.672306610130E+03   -0.14666E-05   -0.40819E-06  9680   0.169E-02
   1 F= -.67230661E+03 E0= -.67230661E+03  d E =-.255571-108  mag=    -0.0000
  in kB      39.10427    39.42317    38.70639     0.90276    -1.33280    -0.50390
  largest force 420.6 meV/Å
point 21
DAV:  20    -0.672306613331E+03    0.76154E-06   -0.16080E-05 14560   0.288E-02
   1 F= -.67230661E+03 E0= -.67230661E+03  d E =-.674637E-47  mag=     0.0000
  in kB      39.20356    39.49777    38.82311     0.88513    -1.35470    -0.49973
  largest force 421.8 meV/Å
point 22
DAV:  15    -0.672329935064E+03   -0.64913E-06   -0.16582E-06  7016   0.148E-02
   1 F= -.67232994E+03 E0= -.67232994E+03  d E =-.652519E-15  mag=    -0.0000
  in kB      38.23564    36.95772    37.54100    -0.10726    -0.60040    -0.11669
  largest force 121.6 meV/Å
point 23
DAV:  15    -0.672335628378E+03   -0.13019E-06   -0.15089E-06  6736   0.116E-02
   1 F= -.67233563E+03 E0= -.67233563E+03  d E =-.358041-118  mag=     0.0000
  in kB      36.32788    32.96495    35.77199    -1.09578     0.21543    -0.02018
  largest force 604.5 meV/Å
point 24
DAV:  12    -0.672323119851E+03   -0.89344E-06   -0.30208E-06  9624   0.133E-02
   1 F= -.67232312E+03 E0= -.67232312E+03  d E =-.117819-115  mag=    -0.0000
  in kB      36.64376    36.11089    37.21514    -0.21874    -0.44764    -0.33121
  largest force 129.0 meV/Å
point 25
DAV:  12    -0.672306857552E+03   -0.13343E-06   -0.13018E-05 14464   0.297E-02
   1 F= -.67230686E+03 E0= -.67230686E+03  d E =-.987585-140  mag=    -0.0000
  in kB      36.70945    38.30509    37.27844     0.61299     0.16319     0.39005
  largest force 142.5 meV/Å
point 26
DAV:  12    -0.672318924530E+03   -0.52512E-06   -0.88977E-06 13304   0.256E-02
   1 F= -.67231892E+03 E0= -.67231892E+03  d E =-.149932-116  mag=    -0.0000
  in kB      37.61847    37.48009    37.70446     0.16352    -0.18975    -0.10076
  largest force 66.6 meV/Å
point 27
DAV:  11    -0.672312099955E+03   -0.67427E-06   -0.13557E-05 13376   0.211E-02
   1 F= -.67231210E+03 E0= -.67231210E+03  d E =-.135319-123  mag=     0.0000
  in kB      37.12398    37.02804    36.99323     0.21373     0.13067     0.14703
  largest force 96.2 meV/Å
point 28
DAV:   8    -0.672310858996E+03    0.99542E-07   -0.13521E-05 12288   0.236E-02
   1 F= -.67231086E+03 E0= -.67231086E+03  d E =-.144193-123  mag=     0.0000
  in kB      37.44062    37.62324    37.45744     0.12994     0.00472     0.10238
  largest force 48.4 meV/Å
point 29
DAV:  11    -0.672310459734E+03   -0.50924E-06   -0.29897E-06  7928   0.114E-02
   1 F= -.67231046E+03 E0= -.67231046E+03  d E =-.397948-124  mag=     0.0000
  in kB      37.17145    37.71851    37.50580     0.05899    -0.09044     0.06540
  largest force 59.2 meV/Å
point 30
DAV:  10    -0.672311538184E+03    0.17241E-05   -0.64711E-06 10760   0.159E-02
   1 F= -.67231154E+03 E0= -.67231154E+03  d E =-.108799-123  mag=     0.0000
  in kB      37.30471    37.54924    37.41165     0.05935    -0.08423     0.04065
  largest force 21.9 meV/Å
point 31
DAV:   8    -0.672310419152E+03   -0.70268E-06   -0.36347E-06  9816   0.145E-02
   1 F= -.67231042E+03 E0= -.67231042E+03  d E =-.139515-122  mag=     0.0000
  in kB      37.37014    37.51717    37.59337     0.01417    -0.13573     0.07523
  largest force 35.1 meV/Å
```

The last point's cell, positions and forces are:

```
  volume of cell :      506.91
      direct lattice vectors                 reciprocal lattice vectors
     5.578386637 -0.013149104  0.006028175     0.179248359  0.010790276  0.037362969
    -0.410880090  7.688560013 -0.249233473     0.000294177  0.130480630  0.012387102
    -2.403516587 -1.119960181 11.854279646    -0.000084967  0.002737838  0.084599156

 POSITION                                       TOTAL-FORCE (eV/Angst)
 -----------------------------------------------------------------------------------
      2.43869     -0.58374      8.45476        -0.003514      0.002587      0.000870
      3.21084      2.18614      9.37176         0.002874     -0.000815     -0.004458
      2.14829      0.11282     11.07160        -0.005647     -0.005290      0.008070
     -0.21353      0.45192      7.18198         0.001172      0.001043     -0.001311
     -0.02946      6.94275      4.23690        -0.000473      0.000565     -0.000409
     -0.67380      6.67437      9.37128         0.002193      0.001026     -0.000559
     -0.11992      3.49011      9.48122         0.001070      0.002032     -0.007970
      0.60120      2.25876      3.00116         0.032732      0.011585     -0.004943
      3.19007      6.58370      5.50532         0.000827      0.000604      0.000306
      1.43782      4.23639      4.86178         0.000228     -0.018394      0.006766
     -0.18634      0.14189      1.45343        -0.001222      0.000258      0.000533
      1.50265      2.96262      2.60628        -0.025947     -0.014935      0.009895
      2.85623      4.59387      7.72294        -0.000483      0.001167      0.000309
      2.20889      7.35629      0.54291         0.000550      0.000826      0.001218
      2.77802      4.96532     10.71697        -0.002250      0.003695      0.000029
     -0.13796      5.16415      7.01954        -0.001872     -0.000057      0.001000
     -0.51225      1.02737     11.57172         0.001706     -0.002800     -0.001083
      1.23218      3.21467      5.46981        -0.002499      0.015229     -0.007530
      2.71089      5.30165      2.53172        -0.001010     -0.000571     -0.000297
     -0.19466      4.91767      2.09485         0.000377      0.002803      0.001044
      2.70477      1.37316      6.52378        -0.000335     -0.000025     -0.000399
      4.04553      3.26337      4.92857         0.000230     -0.002012     -0.000659
      1.65810      2.66983     11.71895        -0.007424      0.002219      0.002922
      2.99333      0.59716      3.42598         0.000080     -0.002227      0.000729
      1.17614      5.18003      9.13739        -0.001042     -0.000891     -0.002518
      1.12344      6.84931      6.07313        -0.000522     -0.000152     -0.002715
      4.28396      5.15379      4.09743         0.000185      0.001693     -0.002978
      3.86829      5.86801      0.70079        -0.001443     -0.000781      0.000042
      1.04758      6.82388      2.40204        -0.000859     -0.000277      0.000678
     -1.49522     -0.83799     11.39716         0.002382     -0.000810      0.001653
     -1.49718      3.05622     11.08938         0.009554      0.005552      0.006198
      1.32098      1.09974      9.39528        -0.002669      0.001453     -0.010245
     -1.25501      3.10654      7.59271         0.006474     -0.002880      0.004333
     -1.07746      0.79663      5.08582         0.000556     -0.001382      0.001000
     -1.68119      6.43313      7.55795         0.001167     -0.000199     -0.000602
      3.67847      1.56322      1.13762        -0.005147      0.000161      0.001080
 -----------------------------------------------------------------------------------
    total drift:                               -0.000259      0.001170      0.005107
```

The levels, in eV, are:

```
on the mesh  k = 0.0000 0.0000 0.5000  spin 2  highest filled 2.6199  lowest empty 4.3323
on the mesh  k = 0.5000 0.3333 0.0000  spin 2  highest filled 2.5148  lowest empty 4.2854
at an edge   k = 0.0000 0.0000 0.5000  spin 1  highest filled 2.6093  lowest empty 4.4419
at an edge   k = 0.0000 0.3333 0.0000  spin 1  highest filled 2.5860  lowest empty 4.4370
at an edge   k = 0.0000 0.0000 0.5000  spin 2  highest filled 2.6199  lowest empty 4.3321
at an edge   k = 0.0000 0.3333 0.0000  spin 2  highest filled 2.5850  lowest empty 4.3127
```

The gap is 4.2854 − 2.6199 = 1.6655 eV.

At a target of 7.00 GPa the points were:

```
point 1
DAV:  20    -0.671419399177E+03   -0.37044E-06   -0.80637E-06 11560   0.199E-02
   1 F= -.67141940E+03 E0= -.67141940E+03  d E =-.296129E-25  mag=    -0.0000
  in kB      53.08311    54.71970    59.56631    -5.15020     3.68514     1.55596
  largest force 1928.7 meV/Å
point 2
DAV:  12    -0.671505779440E+03   -0.13907E-05   -0.63813E-06 11960   0.182E-02
   1 F= -.67150578E+03 E0= -.67150578E+03  d E =-.603457E-16  mag=     0.0000
  in kB      63.04472    60.44634    66.04865    -2.45267     2.66086     0.98304
  largest force 1409.1 meV/Å
point 3
DAV:  12    -0.671373683609E+03   -0.11930E-05   -0.10095E-05 13064   0.234E-02
   1 F= -.67137368E+03 E0= -.67137368E+03  d E =-.128813E-35  mag=    -0.0000
  in kB      75.66979    82.94673    78.96152     3.71226    -5.17439    -1.16985
  largest force 2849.2 meV/Å
point 4
DAV:  12    -0.671517686738E+03   -0.13811E-05   -0.33182E-06 10152   0.151E-02
   1 F= -.67151769E+03 E0= -.67151769E+03  d E =-.184624E-15  mag=     0.0000
  in kB      68.03835    68.30937    68.67723     0.57038    -0.74474    -0.32566
  largest force 519.9 meV/Å
point 5
DAV:  11    -0.671525830484E+03   -0.57029E-06   -0.48416E-06 10752   0.112E-02
   1 F= -.67152583E+03 E0= -.67152583E+03  d E =-.906004E-13  mag=    -0.0000
  in kB      64.49780    66.64078    67.59161    -2.13571     0.20571     1.61232
  largest force 1195.2 meV/Å
point 6
DAV:  14    -0.671602727415E+03   -0.29650E-06   -0.14242E-06  6808   0.130E-02
   1 F= -.67160273E+03 E0= -.67160273E+03  d E =-.148782E-11  mag=     0.0000
  in kB      66.66765    65.77252    66.87062    -0.03697     0.15914     0.48636
  largest force 423.9 meV/Å
point 7
DAV:  14    -0.671637426689E+03   -0.67135E-06   -0.14179E-06  6720   0.860E-03
   1 F= -.67163743E+03 E0= -.67163743E+03  d E =-.298280E-16  mag=    -0.0000
  in kB      66.91752    66.55363    66.44548     0.62047    -1.09662    -0.13323
  largest force 315.6 meV/Å
point 8
DAV:  13    -0.671622984664E+03   -0.86486E-06   -0.31566E-06  8264   0.105E-02
   1 F= -.67162298E+03 E0= -.67162298E+03  d E =-.386146E-21  mag=    -0.0000
  in kB      67.52449    68.54172    66.90686     0.32527    -1.62921    -0.55818
  largest force 553.7 meV/Å
point 9
DAV:  13    -0.671604916588E+03   -0.17053E-05   -0.24716E-06  8416   0.132E-02
   1 F= -.67160492E+03 E0= -.67160492E+03  d E =-.124021E-18  mag=     0.0000
  in kB      67.80692    67.34420    67.61310    -1.11759    -0.44709     0.10611
  largest force 675.0 meV/Å
point 10
DAV:  13    -0.671595882879E+03    0.69795E-06   -0.60172E-06 10776   0.230E-02
   1 F= -.67159588E+03 E0= -.67159588E+03  d E =-.715911E-14  mag=    -0.0000
  in kB      69.10122    67.36531    69.26460    -1.05070     0.54301     0.23651
  largest force 420.3 meV/Å
point 11
DAV:  15    -0.671635772612E+03   -0.49987E-06   -0.15879E-06  7168   0.115E-02
   1 F= -.67163577E+03 E0= -.67163577E+03  d E =-.103244-156  mag=    -0.0000
  in kB      67.95365    65.92416    69.14151    -0.35179     0.36252    -0.13185
  largest force 585.3 meV/Å
point 12
DAV:  15    -0.671677924233E+03   -0.11699E-05   -0.22758E-06  6792   0.149E-02
   1 F= -.67167792E+03 E0= -.67167792E+03  d E =-.196490-158  mag=    -0.0000
  in kB      64.11785    62.16557    65.84456     0.12380     0.15543    -1.21551
  largest force 295.9 meV/Å
point 13
DAV:  15    -0.671724491049E+03    0.28605E-06   -0.68515E-06 10352   0.330E-02
   1 F= -.67172449E+03 E0= -.67172449E+03  d E =-.212138E-28  mag=    -0.0000
  in kB      61.29476    62.16277    61.60542     2.03720    -0.04623    -1.42437
  largest force 425.9 meV/Å
point 14
DAV:  13    -0.671673541721E+03    0.11812E-05   -0.53826E-06 10688   0.237E-02
   1 F= -.67167354E+03 E0= -.67167354E+03  d E =-.455301E-13  mag=    -0.0000
  in kB      66.22306    66.70757    67.17949    -0.17713    -0.33499    -0.87314
  largest force 157.3 meV/Å
point 15
DAV:  12    -0.671681195183E+03   -0.15322E-05   -0.67040E-06 11512   0.145E-02
   1 F= -.67168120E+03 E0= -.67168120E+03  d E =-.842865E-18  mag=    -0.0000
  in kB      66.72364    66.30784    67.01386     1.31748    -0.25390    -0.38185
  largest force 328.2 meV/Å
point 16
DAV:  13    -0.671672766427E+03   -0.99584E-06   -0.17765E-06  7272   0.146E-02
   1 F= -.67167277E+03 E0= -.67167277E+03  d E =-.763602E-13  mag=    -0.0000
  in kB      66.04154    65.03070    66.69928     0.05791     0.45378    -0.46857
  largest force 195.5 meV/Å
point 17
DAV:  13    -0.671670723797E+03   -0.20277E-06   -0.14981E-06  6792   0.120E-02
   1 F= -.67167072E+03 E0= -.67167072E+03  d E =-.275455E-14  mag=    -0.0000
  in kB      67.28141    67.41672    67.68080     0.22249    -0.48965    -0.02029
  largest force 62.6 meV/Å
point 18
DAV:  11    -0.671673580739E+03    0.16425E-05   -0.75344E-06 11624   0.192E-02
   1 F= -.67167358E+03 E0= -.67167358E+03  d E =-.102827E-13  mag=    -0.0000
  in kB      66.93689    66.88040    67.05512     0.06556    -0.13525    -0.26229
  largest force 42.5 meV/Å
point 19
DAV:  12    -0.671666340279E+03   -0.15942E-05   -0.45192E-06  9304   0.139E-02
   1 F= -.67166634E+03 E0= -.67166634E+03  d E =-.545487E-13  mag=     0.0000
  in kB      66.88787    66.65127    67.42146    -0.22540     0.05242     0.14202
  largest force 121.1 meV/Å
point 20
DAV:  11    -0.671671142621E+03    0.32457E-06   -0.15883E-06  7104   0.917E-03
   1 F= -.67167114E+03 E0= -.67167114E+03  d E =-.940175E-14  mag=     0.0000
  in kB      67.38698    67.49397    67.27699     0.21303    -0.29996    -0.22625
  largest force 46.4 meV/Å
point 21
DAV:  10    -0.671671240795E+03   -0.29133E-06   -0.94946E-06 11456   0.153E-02
   1 F= -.67167124E+03 E0= -.67167124E+03  d E =-.694852E-14  mag=     0.0000
  in kB      66.96069    66.98180    67.19673    -0.13144    -0.05474     0.03008
  largest force 101.2 meV/Å
point 22
DAV:  10    -0.671668373808E+03   -0.22775E-06   -0.32977E-06  7808   0.109E-02
   1 F= -.67166837E+03 E0= -.67166837E+03  d E =-.640428E-14  mag=     0.0000
  in kB      67.24572    67.47731    67.46708     0.09677    -0.09231     0.12637
  largest force 16.1 meV/Å
```

The last point's cell, positions and forces are:

```
  volume of cell :      488.08
      direct lattice vectors                 reciprocal lattice vectors
     5.555301010 -0.030601283 -0.009498434     0.180140911  0.012043477  0.038789544
    -0.433944176  7.594230362 -0.342614059     0.000753401  0.132362694  0.014202158
    -2.422444039 -1.234426689 11.633239723     0.000169272  0.003908087  0.086410520

 POSITION                                       TOTAL-FORCE (eV/Angst)
 -----------------------------------------------------------------------------------
      2.41722     -0.64482      8.28476         0.002307     -0.014577      0.006402
      3.22753      2.02110      9.16556         0.000797      0.001850      0.008014
      2.07785     -0.02697     10.87372        -0.001209     -0.003804     -0.009076
     -0.22835      0.39259      7.05097        -0.003574     -0.001347      0.000508
     -0.06282      6.73911      4.03483         0.000471     -0.000894      0.000537
     -0.71409      6.52966      9.11148         0.005330      0.001655      0.001908
     -0.13062      3.37394      9.25412        -0.000884      0.001394      0.004116
      0.67990      2.10181      3.01055         0.002957      0.000019      0.001061
      3.13695      6.40791      5.25584         0.000343      0.000444     -0.000446
      1.42916      4.09081      4.73194         0.002103      0.009565     -0.003391
     -0.20431      0.14977      1.48577         0.001040     -0.003094      0.001702
      1.47429      2.90439      2.57839        -0.003285      0.003955     -0.000692
      2.79063      4.42381      7.47211         0.001470      0.001421     -0.002342
      2.16887      7.28809      0.43746         0.003881      0.002583     -0.003389
      2.74062      4.79093     10.41000         0.004508     -0.005246      0.005649
     -0.18643      5.01480      6.76273         0.000557      0.000416      0.000648
     -0.55255      0.95323     11.42008        -0.008004      0.005889      0.002299
      1.14135      3.07975      5.32223        -0.002188     -0.008717      0.005582
      2.66925      5.12468      2.33126        -0.000916     -0.001585     -0.003477
     -0.23074      4.74472      1.91866        -0.002441     -0.001920     -0.001160
      2.66073      1.28273      6.35255        -0.001478      0.001181     -0.000038
      3.91049      3.04983      4.61844         0.002111      0.000281      0.000794
      1.62374      2.50016     11.36789        -0.000095      0.004113      0.000102
      2.92828      0.53747      3.36006         0.001930     -0.001161     -0.000849
      1.12344      5.06410      8.87187         0.003243      0.008985     -0.006460
      1.08674      6.69784      5.84826        -0.000096      0.000581     -0.002646
      4.23768      4.95423      3.91054         0.001503     -0.001598      0.003165
      3.81580      5.80717      0.56172         0.004002      0.000806     -0.000116
      1.02081      6.64019      2.23149        -0.002502     -0.000136      0.000826
     -1.53165     -0.89135     11.20324         0.005283     -0.006344      0.003639
     -1.48869      2.96864     10.88318        -0.009646     -0.000762     -0.010587
      1.28529      1.04355      9.22393         0.002891      0.001908     -0.010516
     -1.28654      2.96090      7.38977        -0.003054     -0.002917      0.001107
     -1.05452      0.71217      4.94178         0.002201      0.000139      0.001015
     -1.72054      6.27504      7.31285        -0.007198      0.005265     -0.003232
      3.66395      1.58352      1.16672        -0.002359      0.001651      0.009343
 -----------------------------------------------------------------------------------
    total drift:                               -0.002111     -0.002457     -0.001202
```

The levels, in eV, are:

```
on the mesh  k = 0.0000 0.0000 0.5000  spin 2  highest filled 3.0316  lowest empty 4.6998
on the mesh  k = 0.5000 0.3333 0.5000  spin 2  highest filled 2.9121  lowest empty 4.6319
at an edge   k = 0.0000 0.0000 0.5000  spin 1  highest filled 3.0206  lowest empty 4.7705
at an edge   k = 0.0000 0.3333 0.0000  spin 1  highest filled 2.9958  lowest empty 4.7783
at an edge   k = 0.0000 0.0000 0.5000  spin 2  highest filled 3.0316  lowest empty 4.6997
at an edge   k = 0.0000 0.3333 0.0000  spin 2  highest filled 2.9949  lowest empty 4.6873
```

The gap is 4.6319 − 3.0316 = 1.6003 eV.

Together, the points are:

| pressure (GPa) | volume (Å³/atom) | energy (meV/atom) | a, b, c (Å) | space group | gap (eV) | cell's moment (μB) | largest atom's moment (μB) | Bi–F (Å) | Bi–O (Å) | Cd–F (Å) | Cd–O (Å) | Pb–O (Å) |
| --- | --- | --- | --- | --- | --- | --- | --- | --- | --- | --- | --- | --- |
| 0.000 | 15.145 | 0.00 | 5.6127, 7.9795, 12.4529 | P1 | 1.831 | 0.00 | 0.58 | 2.3449 | 2.1896 | 2.2736 | 2.3034 | 2.1969 |
| 1.503 | 14.737 | 1.87 | 5.5825, 7.8913, 12.3301 | P1 | 1.731 | 0.00 | 0.58 | 2.3596 | 2.1890 | 2.2698 | 2.2915 | 2.1879 |
| 4.012 | 14.081 | 11.92 | 5.5784, 7.7036, 12.1472 | P1 | 1.665 | 0.00 | 0.58 | 2.6222 | 2.1921 | 2.2683 | 2.2691 | 2.1675 |
| 7.013 | 13.558 | 29.76 | 5.5554, 7.6143, 11.9467 | P1 | 1.600 | 0.00 | 0.56 | 2.6046 | 2.1868 | 2.2577 | 2.2511 | 2.1572 |

By 1.50 GPa the crystal's lengths have changed by -0.91% on average, and its mean bond lengths by +0.62% for Bi–F, -0.03% for Bi–O, -0.17% for Cd–F, -0.52% for Cd–O and -0.41% for Pb–O. The columns of bonds follow the same pairs of atoms at every pressure, those that at rest are within 1.2 times an atom's nearest distance and under 1 Å longer than the sum of the covalent radii, or else under 1.1 times that sum, counting only a cation's distances to anions. No kind of bond shortens nearly as much as the cell, so the volume is lost largely by bending or from the spaces between the polyhedra.

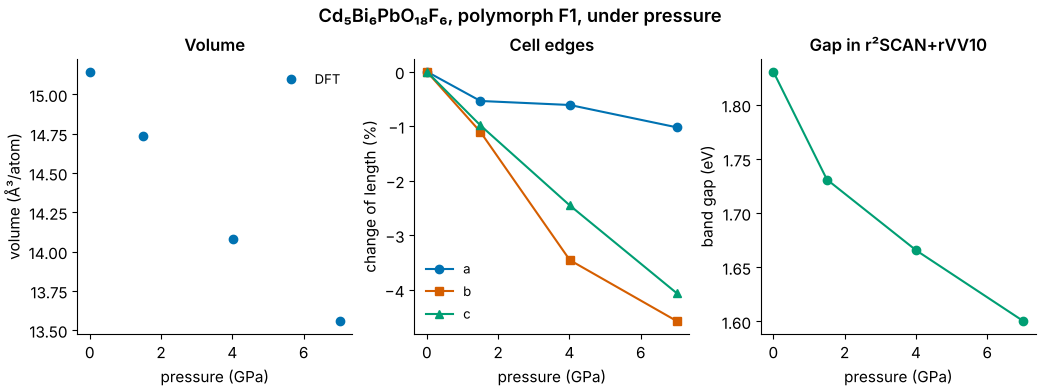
The volume of polymorph F1 against pressure (left), and the change in its cell's edges (middle) and its gap in DFT (right). That is the conventional P1 cell of these runs, whose a, b and c at rest are 5.61, 7.98 and 12.45 Å. At 7.01 GPa the volume is 10.5% smaller than at rest.

### As a strained film

The (0 0 1) planes are the lattice's most widely spaced, with the normal (0.00, 0.00, 1.00), and are the one orientation tried for a film. That plane is stretched or squeezed equally in all directions, as a substrate would hold it, with a positive misfit for a stretch, while the atoms, the thickness and the tilt of the cell's third axis relax. The cell is bulk crystal, with no surface or interface.

At a misfit of -2.0% the points were:

```
point 1
DAV:  21    -0.672315893581E+03    0.11229E-05   -0.65465E-06 10496   0.220E-02
   1 F= -.67231589E+03 E0= -.67231589E+03  d E =-.341007E-25  mag=    -0.0000
  in kB      60.88779    64.58585    32.75276     3.89242    -3.91506    -4.11841
  largest force 1707.2 meV/Å
point 2
DAV:  12    -0.672571319256E+03   -0.39927E-06   -0.14426E-05 14936   0.483E-02
   1 F= -.67257132E+03 E0= -.67257132E+03  d E =-.124608E-59  mag=    -0.0000
  in kB      31.49858    28.52892     6.23824     1.35726    -1.26677    -0.22605
  largest force 252.2 meV/Å
point 3
DAV:  12    -0.672589328321E+03   -0.72968E-06   -0.10846E-05 13000   0.275E-02
   1 F= -.67258933E+03 E0= -.67258933E+03  d E =-.354413E-35  mag=    -0.0000
  in kB      22.64930    18.81898    -1.82780     0.50529     0.03964    -0.01450
  largest force 111.6 meV/Å
point 4
DAV:  13    -0.672586199578E+03   -0.90941E-06   -0.45997E-06  9760   0.161E-02
   1 F= -.67258620E+03 E0= -.67258620E+03  d E =-.161827E-40  mag=    -0.0000
  in kB      20.66916    15.46060    -5.42118     0.30950    -0.04356     0.50784
  largest force 88.6 meV/Å
point 5
DAV:  12    -0.672592252375E+03    0.46872E-07   -0.45099E-06  9664   0.142E-02
   1 F= -.67259225E+03 E0= -.67259225E+03  d E =-.735717E-37  mag=    -0.0000
  in kB      21.62696    17.37104    -3.25412     0.56140    -0.19699     0.12604
  largest force 20.7 meV/Å
point 6
DAV:  10    -0.672592606760E+03   -0.36463E-06   -0.91170E-06 11440   0.161E-02
   1 F= -.67259261E+03 E0= -.67259261E+03  d E =-.352551E-39  mag=    -0.0000
  in kB      22.15239    17.62002    -2.52051     0.54024    -0.17294     0.10014
  largest force 12.9 meV/Å
point 7
DAV:   9    -0.672592731118E+03    0.12749E-05   -0.71900E-06 11528   0.155E-02
   1 F= -.67259273E+03 E0= -.67259273E+03  d E =-.222041E-39  mag=    -0.0000
  in kB      22.28855    17.65041    -2.35556     0.67012    -0.15450     0.06047
  largest force 8.3 meV/Å
```

The last point's cell, positions and forces are:

```
  volume of cell :      532.75
      direct lattice vectors                 reciprocal lattice vectors
     5.500486061  0.005695011 -0.001779011     0.181804368  0.008957179  0.035638550
    -0.380505947  7.810595965 -0.021977992    -0.000129923  0.128047960  0.008204390
    -2.392036814 -0.797117841 12.402936362     0.000025847  0.000228186  0.080645719

 POSITION                                       TOTAL-FORCE (eV/Angst)
 -----------------------------------------------------------------------------------
      2.44903     -0.45137      8.92898        -0.001408      0.001555      0.002363
      3.06506      2.49734      9.71689        -0.001147      0.001424      0.000029
      2.27087      0.72781     11.60336         0.001027      0.001958      0.000089
     -0.18390      0.58632      7.51824        -0.000287     -0.000872      0.000079
      0.01358      7.31411      4.70086        -0.001095      0.003122     -0.000034
     -0.60699      6.87001     10.02998        -0.000951     -0.001119     -0.000618
     -0.12582      3.64214      9.96619        -0.000206      0.000459      0.004115
      0.57785      2.47257      3.16052        -0.000457     -0.000226     -0.002405
      3.19586      6.87393      6.06924        -0.000346      0.000353      0.000310
      1.37365      4.51088      5.18196        -0.000002      0.000363      0.004442
     -0.14632      0.22007      1.40888         0.000838     -0.002310     -0.001753
      1.49598      3.11871      2.70971        -0.000348      0.000829      0.000845
      2.84627      4.88771      8.26195         0.001511     -0.001219      0.001367
      2.20928      7.54813      0.80819        -0.002424     -0.001082     -0.001249
      2.67554      5.34799     11.49242        -0.002536      0.002022     -0.001301
     -0.06089      5.43074      7.60295         0.000054      0.000802      0.000852
     -0.41748      1.21341     11.83115         0.003582     -0.001224     -0.001700
      1.28567      3.47052      5.78832         0.000220     -0.001467     -0.005285
      2.69351      5.68976      3.00350        -0.000105      0.000402     -0.001876
     -0.15458      5.22349      2.53657        -0.001928      0.001379     -0.000504
      2.63468      1.52309      6.89342         0.000171      0.003780      0.004300
      4.05943      3.59272      5.41050         0.000979      0.002770      0.000557
      3.10952      4.18656      0.21691         0.005704     -0.000896      0.000828
      3.09913      0.75516      3.54154        -0.001226     -0.001809     -0.000875
      1.21577      5.34795      9.77333        -0.000753     -0.000191      0.001155
      1.13187      7.09175      6.60344         0.000158     -0.000674      0.001127
      4.25257      5.49936      4.54143         0.001944     -0.001697      0.003055
      3.86562      6.03070      1.05979         0.001903     -0.000030      0.000638
      1.03971      7.19017      2.78786         0.000953     -0.001808     -0.001073
     -1.47496     -0.64008     11.84929         0.000092      0.000315      0.000601
     -1.44643      3.14363     11.55828        -0.004624     -0.001927     -0.006663
      1.30009      1.23610      9.75524        -0.000546     -0.006697      0.002323
     -1.24598      3.34307      8.03629        -0.001265      0.001181     -0.002826
     -1.10026      0.97243      5.42182         0.000945     -0.001346     -0.001978
     -1.59596      6.69742      8.17337         0.002057      0.002098     -0.000665
      3.64357      1.59568      1.09428        -0.000485      0.001780      0.001731
 -----------------------------------------------------------------------------------
    total drift:                                0.003886     -0.004081      0.008212
```

The levels, in eV, are:

```
on the mesh  k = 0.0000 0.0000 0.5000  spin 2  highest filled 2.0968  lowest empty 3.8000
on the mesh  k = 0.0000 0.0000 0.0000  spin 2  highest filled 2.0664  lowest empty 3.7990
at an edge   k = 0.0000 0.0000 0.5000  spin 1  highest filled 2.0939  lowest empty 4.0050
at an edge   k = 0.0000 0.3333 0.0000  spin 1  highest filled 2.0502  lowest empty 3.9850
at an edge   k = 0.0000 0.0000 0.5000  spin 2  highest filled 2.0968  lowest empty 3.8000
at an edge   k = 0.0000 0.3333 0.0000  spin 2  highest filled 2.0491  lowest empty 3.8079
```

The gap is 3.7990 − 2.0968 = 1.7022 eV.

At a misfit of +2.0% the points were:

```
point 1
DAV:  21    -0.672368647841E+03    0.82595E-06   -0.11344E-05 12648   0.266E-02
   1 F= -.67236865E+03 E0= -.67236865E+03  d E =-.754367E-32  mag=     0.0000
  in kB     -54.05845   -54.91620   -31.20266    -3.04883     3.13808     3.14980
  largest force 1457.5 meV/Å
point 2
DAV:  14    -0.672610726288E+03    0.81740E-06   -0.42568E-06  8584   0.200E-02
   1 F= -.67261073E+03 E0= -.67261073E+03  d E =-.146068E-36  mag=     0.0000
  in kB     -25.73265   -20.08471    -5.26245    -0.79475     0.45794     0.12270
  largest force 54.5 meV/Å
point 3
DAV:  12    -0.672617716379E+03   -0.12172E-05   -0.39826E-06 10064   0.156E-02
   1 F= -.67261772E+03 E0= -.67261772E+03  d E =-.384602E-43  mag=     0.0000
  in kB     -21.56508   -16.18973    -2.39918     0.16319    -0.13559     0.08897
  largest force 74.9 meV/Å
point 4
DAV:  12    -0.672613165213E+03   -0.31103E-06   -0.15256E-06  8032   0.102E-02
   1 F= -.67261317E+03 E0= -.67261317E+03  d E =-.325886E-42  mag=    -0.0000
  in kB     -21.45398   -16.71343    -1.09658     0.02274     0.02904     0.03339
  largest force 299.5 meV/Å
point 5
DAV:  11    -0.672618576223E+03   -0.25728E-06   -0.47405E-06 10656   0.117E-02
   1 F= -.67261858E+03 E0= -.67261858E+03  d E =-.415498E-41  mag=    -0.0000
  in kB     -22.20809   -16.31014    -1.92250     0.00199    -0.31098    -0.09323
  largest force 148.4 meV/Å
point 6
DAV:  10    -0.672619194925E+03    0.65555E-06   -0.28411E-06  8312   0.143E-02
   1 F= -.67261919E+03 E0= -.67261919E+03  d E =-.244745E-41  mag=    -0.0000
  in kB     -22.00363   -16.31312    -2.35014     0.17968    -0.28956    -0.00422
  largest force 85.8 meV/Å
point 7
DAV:   8    -0.672619263520E+03   -0.48830E-06   -0.59507E-06 11432   0.135E-02
   1 F= -.67261926E+03 E0= -.67261926E+03  d E =-.241932E-40  mag=    -0.0000
  in kB     -22.05117   -16.48619    -2.37473     0.03829    -0.07981     0.06335
  largest force 29.1 meV/Å
point 8
DAV:   8    -0.672619191997E+03   -0.63599E-07   -0.38480E-06 10256   0.134E-02
   1 F= -.67261919E+03 E0= -.67261919E+03  d E =-.210177E-40  mag=    -0.0000
  in kB     -22.12015   -16.46803    -2.37125    -0.02088    -0.09777     0.03781
  largest force 26.3 meV/Å
point 9
DAV:   8    -0.672619164659E+03   -0.32539E-06   -0.12764E-06  8048   0.936E-03
   1 F= -.67261916E+03 E0= -.67261916E+03  d E =-.959375E-41  mag=    -0.0000
  in kB     -22.18059   -16.45768    -2.32002    -0.04622    -0.13855    -0.00049
  largest force 8.0 meV/Å
```

The last point's cell, positions and forces are:

```
  volume of cell :      558.67
      direct lattice vectors                 reciprocal lattice vectors
     5.724992852  0.005936257  0.006066761     0.174625209  0.008474624  0.036529604
    -0.396047660  8.129429350  0.007283035    -0.000136018  0.122996066  0.008005582
    -2.472194030 -0.783781389 11.999846784    -0.000088203 -0.000078934  0.083311070

 POSITION                                       TOTAL-FORCE (eV/Angst)
 -----------------------------------------------------------------------------------
      2.58918     -0.49793      8.62371        -0.001232     -0.000122     -0.000122
      3.38173      2.55838      9.37258        -0.002109     -0.001070      0.000170
      2.34683      0.77984     11.19449        -0.003030      0.000746     -0.000614
     -0.21249      0.53890      7.27077         0.001013      0.001670     -0.000775
     -0.06413      7.60509      4.58889         0.001033     -0.000996     -0.001454
     -0.65456      7.15150      9.77994         0.000373      0.001411     -0.000379
     -0.04853      3.84655      9.62424        -0.000020     -0.000717      0.001278
      0.61342      2.64234      3.04294        -0.005706     -0.005069      0.000980
      3.29330      7.17064      5.90498         0.001216     -0.000266      0.001009
      1.48808      4.68636      5.07706         0.002870      0.004474     -0.002371
     -0.21889      0.23337      1.40598        -0.000364     -0.001046     -0.000492
      1.52829      3.30035      2.60352         0.002250      0.001654      0.001745
      3.07634      5.11616      8.08405        -0.000482      0.000770      0.001091
      2.25286      7.88153      0.80756         0.000024     -0.000817     -0.000162
      2.73725      5.71828     11.15903         0.000352     -0.000600     -0.000187
     -0.06115      5.71293      7.35316         0.000301     -0.000929      0.001069
     -0.48952      1.30955     11.52498        -0.004788      0.004707      0.001878
      1.39860      3.64578      5.68260        -0.002997      0.002884     -0.001091
      2.80164      6.01612      2.95582        -0.000425     -0.000645     -0.000699
     -0.18995      5.52777      2.45865        -0.000268     -0.000585      0.001150
      2.70897      1.51348      6.71608         0.000198      0.000435     -0.001357
      4.27627      3.78257      5.18539         0.002997     -0.000435      0.001295
      3.17092      4.40796      0.28953        -0.001036     -0.001105      0.000182
      3.09397      0.75421      3.48117         0.000339      0.000081     -0.000551
      1.26366      5.63333      9.48389         0.000581      0.000104      0.000245
      1.19034      7.41193      6.40090         0.000624     -0.000302     -0.001225
      4.42220      5.75332      4.44617         0.001171     -0.000533     -0.000219
      3.97579      6.33811      1.02718         0.001110     -0.000709     -0.000104
      1.05909      7.45722      2.72579        -0.000077     -0.000020      0.000729
     -1.57886     -0.58367     11.48404         0.001283     -0.000437     -0.000044
     -1.33384      3.26779     11.22721         0.003580     -0.006726      0.002252
      1.62886      1.34774      9.26607         0.007497      0.001377     -0.000765
     -1.20502      3.60095      7.75028         0.000648      0.001126     -0.001131
      4.55602      0.94727      5.26544        -0.002858      0.002818     -0.000989
     -1.63324      6.95557      7.95554         0.001888      0.000027     -0.000965
      3.74533      1.58461      1.06501        -0.005959     -0.001153      0.000623
 -----------------------------------------------------------------------------------
    total drift:                               -0.003532      0.002931     -0.003250
```

The levels, in eV, are:

```
on the mesh  k = 0.0000 0.0000 0.5000  spin 2  highest filled 1.6036  lowest empty 3.5298
on the mesh  k = 0.0000 0.3333 0.0000  spin 2  highest filled 1.5251  lowest empty 3.5171
at an edge   k = 0.0000 0.0000 0.5000  spin 1  highest filled 1.5989  lowest empty 3.6213
at an edge   k = 0.0000 0.3333 0.0000  spin 1  highest filled 1.5298  lowest empty 3.6066
at an edge   k = 0.0000 0.0000 0.5000  spin 2  highest filled 1.6035  lowest empty 3.5298
at an edge   k = 0.0000 0.3333 0.0000  spin 2  highest filled 1.5251  lowest empty 3.5171
```

The gap is 3.5171 − 1.6036 = 1.9135 eV.

The stress that the unstrained cell keeps does work on any strain, which would favour one sign. So the strain energy is the energy less V₀ σ₀:ε, where ε is the whole strain of the relaxed cell. Together, the points are:

| misfit (%) | energy (meV/atom) | strain energy (meV/atom) | from the elastic tensor (meV/atom) | mean tension in the plane (GPa) | strain along the normal (%) | space group | gap (eV) | cell's moment (μB) | largest atom's moment (μB) |
| --- | --- | --- | --- | --- | --- | --- | --- | --- | --- |
| -2.0 | 4.08 | 4.07 | 3.72 | -2.248 | 1.74 | P1 | 1.702 | 0.00 | 0.59 |
| 0.0 | 0.00 | 0.00 | 0.00 | 0.000 | 0.00 | P1 | 1.831 | 0.00 | 0.58 |
| 2.0 | 3.35 | 3.36 | 3.72 | 1.693 | -1.51 | P1 | 1.913 | 0.00 | 0.58 |

The elastic tensor gives this plane a biaxial modulus M of 98.3 GPa, an energy of M e² per volume, and a strain along the normal of -0.81 e. The strain energies depart from that as the response stops being linear.

A strain can split a band edge or change which band it is, so the gap's slope is given for each side, from the unstrained point and the nearest other. For each 1% by which the misfit rises it is +64 meV when squeezed and +41 meV when stretched.

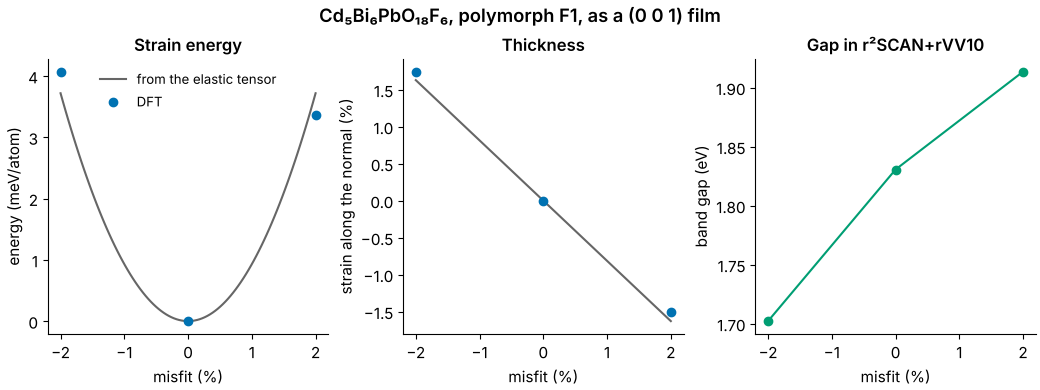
The strain energy of polymorph F1 when its (0 0 1) plane is stretched or squeezed equally in all directions (left), and its strain along the normal (middle) and its gap in DFT (right). The grey lines are what the elastic tensor predicts.

Of the relaxations that are used, 1 stopped short of the limits, with forces of up to 35 meV/Å.

Between 1.50 and 4.01 GPa an atom of F moves by 0.96 Å, so the structure has rearranged, and any fits, slopes and changes of lengths use only the points before that.

Too few pressures are left for a fit.

### How far to trust it

These runs follow this polymorph alone, in its own cell and symmetry, so they would miss most transitions. These gaps are those of r²SCAN+rVV10, which are usually too small, so their changes mean more than their sizes.

## Ideal strength of Cd5Bi6PbO18F6, polymorph F1

The ideal strength is the highest stress that a perfect crystal bears before it gives way. A real one fails at its flaws far sooner, but the ideal strength sets the limit, and shows which bonds go first and whether shear or tension is the easier way to fail.

This polymorph has several orderings, and the values are for one of them: F1-1, 36 atoms in P1, standing for 60% of the weight at 300 K.

The settings and the unstrained structure are those of the elastic constants: VASP with plane waves up to 600 eV and r²SCAN+rVV10, in a cell of 36 atoms with a 4×3×2 k-mesh. There is no spin–orbit coupling. The spins are in the lowest collinear order that fits this cell. A larger cell may hold a lower one. A load is applied in steps, each to the last one's relaxed cell. One strain is imposed, and the other five and the atoms relax until those stresses match the unstrained cell's, to forces under 10 meV/Å, or 20 after eight points. A relaxation starts from a guess in the open learned potential PET-OMat, where that stays near the start. That guess could break a bond too soon, so where the stress falls by over 3% straight after its highest, the step is done again without it. A load ends once its stress has fallen by about 2% from its highest, or after twelve steps, or at a step that doesn't settle. So only the first peak is found, which may be a slip or a change of structure rather than a fracture. The first pull is across the most widely spaced planes. The shear slides the most widely spaced planes along their shortest repeat, in one sense only. The cell keeps whatever symmetry the load leaves it, so a weaker way of failing that breaks that symmetry, or needs a larger cell, would be missed. The numbers of k-points and of points in the Fourier grids stay as they were, so along a stretch the k-mesh gets finer and the grids coarser.

For each point the listings have VASP's last cycle, its energy in eV and its stress, and then the largest force. The stress is in kbar, in the order xx, yy, zz, xy, yz, zx, and is positive in compression. In the tables it is multiplied by −0.1 and resolved on the load. It is the true stress, and the strain is the engineering one. Normal stresses first have the finite basis's offset taken off, which is 0.256 GPa, with tension positive, times the unstrained volume over the cell's own. The unstrained cell keeps a stress of -0.004 -0.018 -0.018 0.013 -0.003 -0.009 GPa, with tension positive and in the order xx, yy, zz, yz, xz, xy. Indices are the conventional cell's, and Cartesian directions refer to the frame that has x along a and y in the plane of a and b. The unstrained cell's last point was:

```
DAV:  14    -0.672739633193E+03   -0.16735E-09   -0.29168E-09  5958   0.383E-04
   1 F= -.67273963E+03 E0= -.67273963E+03  d E =-.115940E-40  mag=    -0.0000
  in kB      -2.51856    -2.38064    -2.38743     0.08560    -0.13188     0.03307
```

Gaps are followed on the k-mesh alone, whose points are in the calculated cell's reciprocal vectors, so the true one may be smaller.

The levels, in eV, are:

```
on the mesh  k = 0.0000 0.0000 0.5000  spin 2  highest filled 1.8431  lowest empty 3.6743
on the mesh  k = 0.0000 0.0000 0.0000  spin 2  highest filled 1.8064  lowest empty 3.6737
```

The gap is 3.6737 − 1.8431 = 1.8306 eV.

### The pull across (0 0 1)

In Cartesian axes the pull is along (0.00, 0.00, 1.00). Each step adds a strain of 4% to the last cell.

Step 1:

```
point 1
DAV:  21    -0.672271117979E+03    0.13546E-05   -0.15479E-05 14144   0.303E-02
   1 F= -.67227112E+03 E0= -.67227112E+03  d E =-.223814E-66  mag=     0.0000
  in kB     -31.72633   -29.47712   -68.20221    -1.51398     3.99448    -1.37659
  largest force 1000.3 meV/Å
point 2
DAV:  14    -0.672556114836E+03    0.11250E-05   -0.40711E-06  9448   0.171E-02
   1 F= -.67255611E+03 E0= -.67255611E+03  d E =-.368327E-68  mag=    -0.0000
  in kB      -2.69488    -3.20688   -28.25484     0.07679     1.26505    -0.09792
  largest force 311.5 meV/Å
point 3
DAV:  12    -0.672542268810E+03   -0.11065E-05   -0.28201E-06  9488   0.113E-02
   1 F= -.67254227E+03 E0= -.67254227E+03  d E =-.855935E-56  mag=    -0.0000
  in kB      -1.28355    -2.76473   -28.50012    -0.88746     0.69220     0.82280
  largest force 666.8 meV/Å
point 4
DAV:  11    -0.672559970729E+03    0.13386E-06   -0.86591E-06 10760   0.129E-02
   1 F= -.67255997E+03 E0= -.67255997E+03  d E =-.108099E-55  mag=    -0.0000
  in kB      -2.47965    -0.59016   -29.41097     0.27163    -1.35022     0.02948
  largest force 517.1 meV/Å
point 5
DAV:  11    -0.672563274956E+03    0.76494E-06   -0.44610E-06  9712   0.135E-02
   1 F= -.67256327E+03 E0= -.67256327E+03  d E =-.152129E-42  mag=    -0.0000
  in kB      -2.74770    -2.20671   -28.77201     0.13404    -0.47226     0.02363
  largest force 115.6 meV/Å
point 6
DAV:   8    -0.672563478174E+03    0.19420E-06   -0.91844E-06 10936   0.208E-02
   1 F= -.67256348E+03 E0= -.67256348E+03  d E =-.228140E-37  mag=    -0.0000
  in kB      -2.30934    -2.18837   -28.49350     0.09137    -0.26368     0.04693
  largest force 12.4 meV/Å
point 7
DAV:   8    -0.672563161298E+03    0.81108E-06   -0.83967E-06 10968   0.212E-02
   1 F= -.67256316E+03 E0= -.67256316E+03  d E =-.111698E-29  mag=    -0.0000
  in kB      -2.78575    -2.75872   -29.02837     0.11195    -0.14865     0.04280
  largest force 32.6 meV/Å
point 8
DAV:   8    -0.672562415075E+03    0.79304E-06   -0.99097E-06 11808   0.227E-02
   1 F= -.67256242E+03 E0= -.67256242E+03  d E =-.592449E-23  mag=    -0.0000
  in kB      -2.26879    -2.25818   -28.74266     0.05306    -0.19696     0.10946
  largest force 52.5 meV/Å
point 9
DAV:  11    -0.672562592208E+03    0.62282E-07   -0.37560E-06  8584   0.999E-03
   1 F= -.67256259E+03 E0= -.67256259E+03  d E =-.165020E-19  mag=    -0.0000
  in kB      -2.39082    -2.27909   -28.87490     0.00633    -0.33551     0.12561
  largest force 29.4 meV/Å
point 10
DAV:  11    -0.672562814036E+03   -0.28645E-06   -0.61459E-06 11112   0.112E-02
   1 F= -.67256281E+03 E0= -.67256281E+03  d E =-.276719E-20  mag=    -0.0000
  in kB      -2.36395    -1.89852   -28.61106     0.06893    -0.57163     0.13089
  largest force 93.2 meV/Å
point 11
DAV:  10    -0.672563514930E+03    0.27369E-06   -0.13475E-05 13312   0.209E-02
   1 F= -.67256351E+03 E0= -.67256351E+03  d E =-.119713E-18  mag=    -0.0000
  in kB      -2.62788    -2.38809   -28.81314     0.13805    -0.30563     0.00629
  largest force 36.9 meV/Å
point 12
DAV:   8    -0.672563506913E+03    0.10746E-05   -0.22290E-06  9664   0.131E-02
   1 F= -.67256351E+03 E0= -.67256351E+03  d E =-.343221E-55  mag=    -0.0000
  in kB      -2.54000    -2.48189   -28.76841     0.01587    -0.25811     0.10423
  largest force 24.7 meV/Å
point 13
DAV:  13    -0.672537184063E+03   -0.44108E-06   -0.62205E-06 11552   0.178E-02
   1 F= -.67253718E+03 E0= -.67253718E+03  d E =-.174148E-48  mag=     0.0000
  in kB      -1.35008    -3.61875   -28.63267    -0.39907     1.07190     0.70342
  largest force 819.3 meV/Å
point 14
DAV:  13    -0.672563283261E+03   -0.83420E-06   -0.15185E-05 14792   0.236E-02
   1 F= -.67256328E+03 E0= -.67256328E+03  d E =-.258605E-54  mag=    -0.0000
  in kB      -2.38759    -2.45137   -28.72236     0.03078    -0.26248     0.16254
  largest force 37.9 meV/Å
point 15
DAV:   7    -0.672563464706E+03   -0.69973E-06   -0.99803E-06 13224   0.185E-02
   1 F= -.67256346E+03 E0= -.67256346E+03  d E =-.241645E-54  mag=    -0.0000
  in kB      -2.31439    -2.25162   -28.62131     0.04516    -0.29834     0.09902
  largest force 24.1 meV/Å
point 16
DAV:  12    -0.672557316353E+03   -0.10076E-05   -0.96480E-06 13416   0.219E-02
   1 F= -.67255732E+03 E0= -.67255732E+03  d E =-.611028E-53  mag=     0.0000
  in kB      -2.54087    -1.94579   -28.24085     0.40434    -0.14202    -0.10212
  largest force 83.5 meV/Å
point 17
DAV:  12    -0.672563423211E+03   -0.15945E-05   -0.22064E-06  8256   0.120E-02
   1 F= -.67256342E+03 E0= -.67256342E+03  d E =-.187594E-54  mag=    -0.0000
  in kB      -2.59428    -2.39205   -28.68220     0.05807    -0.28064     0.04954
  largest force 15.5 meV/Å
```

The last point's cell, positions and forces are:

```
  volume of cell :      555.61
      direct lattice vectors                 reciprocal lattice vectors
     5.551423819 -0.007311408 -0.011357427     0.180217413  0.008871896  0.035076076
    -0.402606978  7.897711873  0.070963266     0.000180117  0.126569188  0.006560280
    -2.434312719 -0.653372287 12.672517687     0.000160507 -0.000700808  0.078905618

 POSITION                                       TOTAL-FORCE (eV/Angst)
 -----------------------------------------------------------------------------------
      2.45434     -0.38238      9.09369        -0.000213     -0.000122      0.001625
      3.15223      2.53139      9.88910         0.001535      0.002397      0.003190
      2.26947      0.82011     11.82231        -0.000386     -0.001282      0.001314
     -0.21438      0.66758      7.66129         0.001898     -0.000251      0.000453
     -0.04231      7.47970      4.90649         0.000739     -0.001563     -0.000608
     -0.66664      7.05792     10.33481        -0.000686      0.001284      0.002023
     -0.10540      3.77110     10.19445        -0.000550     -0.000934     -0.000067
      0.57056      2.57465      3.23985        -0.001324     -0.001222     -0.000320
      3.18860      6.99960      6.32480         0.000633     -0.000969      0.001110
      1.35354      4.66071      5.36286         0.001908      0.014345     -0.005586
     -0.14193      0.21174      1.40276        -0.000113      0.000231     -0.001162
      1.50106      3.19647      2.78139         0.002380      0.000964     -0.001962
      2.90197      5.03291      8.60567        -0.001421     -0.000271      0.000896
      2.20300      7.61868      0.91390        -0.000079      0.001288     -0.000993
      2.62382      5.55196     11.84318        -0.000194      0.000056     -0.000454
     -0.07679      5.61574      7.89612        -0.000190     -0.001801      0.001898
     -0.44089      1.33379     12.08578        -0.002548      0.002050      0.001829
      1.30353      3.62518      5.98235        -0.002189     -0.010315      0.005147
      2.68271      5.84521      3.14959        -0.000802     -0.001004     -0.004741
     -0.21870      5.38460      2.72957        -0.000275     -0.000705     -0.006125
      2.61261      1.54854      6.98027         0.002553     -0.000681      0.003753
      4.10779      3.75782      5.64712        -0.000329     -0.000493      0.000526
      3.01320      4.28438      0.27309        -0.001918      0.000269     -0.000382
      3.12735      0.78177      3.61105         0.001350     -0.001534      0.001155
      1.20237      5.53178     10.07684         0.000890      0.001899     -0.000239
      1.09756      7.26346      6.81859         0.000232      0.005057      0.000711
      4.22193      5.65796      4.71655         0.000321      0.000309      0.002546
      3.87268      6.08066      1.16680         0.000265     -0.000196      0.002217
      1.00077      7.33689      2.95921         0.000723     -0.000080      0.001115
     -1.49830     -0.53864     12.10192         0.000259     -0.000445      0.000329
     -1.44243      3.24192     11.76661         0.001169     -0.003688     -0.001401
      1.36854      1.31652      9.93563        -0.001254     -0.002473     -0.003887
     -1.22558      3.53177      8.26047        -0.000470      0.002448     -0.002173
      4.38937      1.02589      5.56253        -0.001448      0.000014      0.000342
     -1.63525      6.87926      8.45944        -0.001291      0.000365     -0.002576
      3.69260      1.54929      1.06359         0.000828     -0.002948      0.000500
 -----------------------------------------------------------------------------------
    total drift:                               -0.001999     -0.001553     -0.000497
```

The levels, in eV, are:

```
on the mesh  k = 0.0000 0.0000 0.5000  spin 2  highest filled 1.6592  lowest empty 3.5374
on the mesh  k = 0.0000 0.0000 0.0000  spin 2  highest filled 1.6299  lowest empty 3.5364
```

The gap is 3.5364 − 1.6592 = 1.8772 eV.

Step 2:

```
point 1
DAV:  23    -0.671756793474E+03    0.17738E-05   -0.21806E-06  7880   0.152E-02
   1 F= -.67175679E+03 E0= -.67175679E+03  d E =-.134477E-35  mag=     0.0000
  in kB     -30.18822   -28.58453   -89.10676    -1.74319     3.51061    -1.44460
  largest force 972.9 meV/Å
point 2
DAV:  15    -0.672015996026E+03   -0.19727E-06   -0.38096E-06  8360   0.182E-02
   1 F= -.67201600E+03 E0= -.67201600E+03  d E =-.174869E-26  mag=     0.0000
  in kB      -1.51895    -2.77143   -52.03866     0.24201     1.09307     0.26459
  largest force 196.0 meV/Å
point 3
DAV:  11    -0.671996021390E+03   -0.52324E-06   -0.16880E-05 13208   0.241E-02
   1 F= -.67199602E+03 E0= -.67199602E+03  d E =-.715756E-24  mag=     0.0000
  in kB      -1.05590    -3.41804   -53.96031    -1.02324     1.01487     0.82582
  largest force 1000.1 meV/Å
point 4
DAV:  11    -0.672019495205E+03    0.95624E-06   -0.11832E-05 11640   0.150E-02
   1 F= -.67201950E+03 E0= -.67201950E+03  d E =-.105889E-25  mag=    -0.0000
  in kB      -2.63120    -0.97610   -54.36569     0.20770    -1.22448    -0.20056
  largest force 364.8 meV/Å
point 5
DAV:  12    -0.672022922247E+03    0.77020E-06   -0.38879E-06  8528   0.180E-02
   1 F= -.67202292E+03 E0= -.67202292E+03  d E =-.226997E-24  mag=    -0.0000
  in kB      -2.63295    -2.00698   -53.49163     0.14999    -0.63506     0.09019
  largest force 168.9 meV/Å
point 6
DAV:  10    -0.672022991791E+03   -0.39713E-06   -0.66666E-06 10640   0.169E-02
   1 F= -.67202299E+03 E0= -.67202299E+03  d E =-.144344E-24  mag=    -0.0000
  in kB      -2.52389    -2.54574   -53.58784     0.17389    -0.24303     0.14409
  largest force 33.6 meV/Å
point 7
DAV:   9    -0.672023393627E+03    0.79029E-06   -0.94970E-06 13200   0.154E-02
   1 F= -.67202339E+03 E0= -.67202339E+03  d E =-.371482E-24  mag=    -0.0000
  in kB      -2.46995    -2.35651   -53.52606     0.05091    -0.37058     0.16095
  largest force 7.4 meV/Å
```

The last point's cell, positions and forces are:

```
  volume of cell :      566.59
      direct lattice vectors                 reciprocal lattice vectors
     5.493688640 -0.015799298 -0.031834845     0.182251611  0.008947963  0.034309308
    -0.410712708  7.827500045  0.140278958     0.000397670  0.127681338  0.005258418
    -2.455362326 -0.535260579 13.182522556     0.000435893 -0.001337085  0.075884914

 POSITION                                       TOTAL-FORCE (eV/Angst)
 -----------------------------------------------------------------------------------
      2.39243     -0.30394      9.45138         0.001385     -0.001042     -0.001924
      3.11924      2.53055     10.25335         0.001428     -0.001762     -0.001418
      2.22704      0.90289     12.26384         0.000083     -0.001427     -0.005498
     -0.23397      0.74351      7.96621        -0.000111     -0.001082      0.000609
     -0.09135      7.47518      5.17746        -0.000423      0.001045     -0.001764
     -0.71747      7.07245     10.79699        -0.000874     -0.000057     -0.000164
     -0.09695      3.78879     10.60856         0.001858     -0.000588      0.002101
      0.54939      2.57477      3.38422        -0.000646     -0.001747      0.000800
      3.12525      6.96776      6.68170         0.000691      0.002293     -0.001602
      1.28128      4.70065      5.58517         0.006052     -0.000992      0.000857
     -0.10249      0.20596      1.40075        -0.000745     -0.000294      0.000000
      1.47366      3.17628      2.88786        -0.000526      0.000262     -0.000733
      2.85117      5.04856      9.04481         0.002080      0.000191      0.001772
      2.19104      7.53921      0.98414         0.000020     -0.000787      0.001636
      2.52514      5.57664     12.37970         0.000187     -0.001089      0.000129
     -0.09155      5.64545      8.32644         0.000512      0.002490     -0.003273
     -0.44597      1.40030     12.53887        -0.001506     -0.000873      0.001634
      1.25971      3.66466      6.20714        -0.005462      0.000892     -0.001658
      2.59817      5.84455      3.30340        -0.000702     -0.000277     -0.000025
     -0.28281      5.39871      2.95500         0.000337     -0.001371      0.003486
      2.52232      1.56512      7.21496         0.001630      0.003072     -0.000260
      4.03140      3.84011      6.00500        -0.001156      0.006626     -0.003094
      2.92855      4.27071      0.28822         0.001105      0.000512      0.001705
      3.07642      0.77953      3.83445        -0.003148     -0.003034      0.004413
      1.16940      5.57362     10.54261        -0.000777     -0.000224      0.000224
      1.02129      7.24195      7.12846        -0.002263     -0.000026      0.001897
      4.07629      5.68062      4.93124         0.000947     -0.002624      0.004507
      3.82448      5.99737      1.27978        -0.000790      0.000388     -0.002374
      0.92977      7.35050      3.16286        -0.000110      0.000645     -0.002276
     -1.49177     -0.47226     12.57402        -0.000323     -0.000114     -0.001085
     -1.47359      3.28320     12.15907        -0.001400     -0.002851     -0.002495
      1.31163      1.35874     10.34691         0.000878      0.000710      0.000095
     -1.20647      3.59093      8.63847        -0.000977     -0.000110      0.001144
      4.28730      1.06605      5.80771         0.001184      0.000958      0.001683
     -1.65756      6.91554      8.88247        -0.000400      0.001820     -0.001141
      3.68660      1.53312      1.00175         0.001962      0.000466      0.002095
 -----------------------------------------------------------------------------------
    total drift:                                0.002398      0.004430      0.017405
```

The levels, in eV, are:

```
on the mesh  k = 0.0000 0.0000 0.5000  spin 2  highest filled 1.4770  lowest empty 3.4092
on the mesh  k = 0.0000 0.3333 0.0000  spin 2  highest filled 1.4635  lowest empty 3.4015
```

The gap is 3.4015 − 1.4770 = 1.9245 eV.

Step 3:

```
point 1
DAV:  24    -0.670891621049E+03    0.62716E-06   -0.20898E-06  7264   0.115E-02
   1 F= -.67089162E+03 E0= -.67089162E+03  d E =-.199028-123  mag=    -0.0000
  in kB     -28.51216   -27.81380  -107.68883    -2.01417     3.19110    -1.52912
  largest force 941.4 meV/Å
point 2
DAV:  14    -0.671152979481E+03   -0.52785E-06   -0.61904E-06 10272   0.183E-02
   1 F= -.67115298E+03 E0= -.67115298E+03  d E =-.541557-143  mag=     0.0000
  in kB      -3.55968    -4.24208   -76.34272    -0.24880     0.87846    -0.46229
  largest force 93.3 meV/Å
point 3
DAV:  14    -0.671180307590E+03    0.15271E-05   -0.10415E-05 13016   0.310E-02
   1 F= -.67118031E+03 E0= -.67118031E+03  d E =-.255108-117  mag=    -0.0000
  in kB      -1.30547    -1.83522   -69.49298     0.21612    -0.19217     0.29999
  largest force 90.6 meV/Å
point 4
DAV:  15    -0.671173329248E+03   -0.12150E-05   -0.44802E-06  8888   0.142E-02
   1 F= -.67117333E+03 E0= -.67117333E+03  d E =-.339237-132  mag=     0.0000
  in kB       0.21883     0.19870   -64.74625     0.13429    -1.29814     0.89554
  largest force 300.3 meV/Å
point 5
DAV:  13    -0.671188039995E+03    0.25237E-06   -0.12390E-05 14312   0.253E-02
   1 F= -.67118804E+03 E0= -.67118804E+03  d E =-.103480-112  mag=    -0.0000
  in kB      -2.27278    -1.85122   -69.13680     0.16048    -0.53534    -0.08156
  largest force 69.9 meV/Å
point 6
DAV:  11    -0.671193937727E+03   -0.19001E-06   -0.67568E-06 12120   0.182E-02
   1 F= -.67119394E+03 E0= -.67119394E+03  d E =-.381153-119  mag=    -0.0000
  in kB      -2.15743    -1.94644   -67.17394    -0.00633    -0.37770     0.08478
  largest force 29.1 meV/Å
point 7
DAV:  14    -0.671191003316E+03   -0.11319E-05   -0.15144E-06  6784   0.907E-03
   1 F= -.67119100E+03 E0= -.67119100E+03  d E =-.191862-126  mag=    -0.0000
  in kB      -1.83695    -2.76042   -64.59686     0.38565    -0.12879     0.28640
  largest force 316.1 meV/Å
point 8
DAV:  12    -0.671196994524E+03    0.35483E-06   -0.25368E-06  9424   0.117E-02
   1 F= -.67119699E+03 E0= -.67119699E+03  d E =-.212750-120  mag=    -0.0000
  in kB      -2.34906    -2.04637   -66.31463     0.04751    -0.58572     0.29455
  largest force 85.1 meV/Å
point 9
DAV:  12    -0.671199471655E+03   -0.14406E-05   -0.37948E-06  7832   0.128E-02
   1 F= -.67119947E+03 E0= -.67119947E+03  d E =-.884778-123  mag=     0.0000
  in kB      -2.23031    -2.20759   -64.80976     0.12702    -0.49211     0.52344
  largest force 18.9 meV/Å
```

The last point's cell, positions and forces are:

```
  volume of cell :      581.82
      direct lattice vectors                 reciprocal lattice vectors
     5.455484604 -0.030333159 -0.115210906     0.184106403  0.009224072  0.035672404
    -0.430488607  7.788214956  0.207910126     0.000801230  0.128332572  0.004152092
    -2.641251748 -0.428129776 13.742288360     0.001531367 -0.001864240  0.073004332

 POSITION                                       TOTAL-FORCE (eV/Angst)
 -----------------------------------------------------------------------------------
      2.24172     -0.24716      9.80073         0.002839     -0.000269     -0.000507
      2.98641      2.53621     10.57945        -0.000146      0.000834     -0.001602
      2.14281      0.99912     12.67010         0.000338     -0.004220     -0.001754
     -0.35787      0.81035      8.35530        -0.000112      0.001163     -0.003726
     -0.31764      7.49286      5.51919        -0.002213      0.001652     -0.005212
     -0.87003      7.07990     11.26344         0.001887     -0.001357      0.003111
     -0.18870      3.79688     11.00764         0.002411      0.001081      0.000498
      0.51186      2.59324      3.51459        -0.002391      0.001038     -0.000758
      2.92943      6.98722      7.05580         0.000705      0.001784     -0.001280
      1.10287      4.77202      5.78513         0.009741      0.006824     -0.003077
      0.03333      0.17014      1.38990         0.001065     -0.003215     -0.001597
      1.42765      3.19397      3.00234         0.000936      0.001644     -0.000444
      2.68899      5.06596      9.44925         0.001476      0.000495     -0.000844
      2.32600      7.43961      0.79436        -0.003433     -0.006672     -0.000615
      2.32540      5.60105     12.85961        -0.000589     -0.004151      0.001915
     -0.24174      5.68537      8.75177         0.002195      0.000317     -0.001167
     -0.53744      1.45169     12.94563        -0.003759      0.005179     -0.001429
      1.09321      3.73640      6.40865        -0.016373     -0.009262      0.001708
      2.42164      5.99443      3.40369        -0.002733     -0.000486      0.004158
     -0.47063      5.42212      3.24424        -0.000301      0.004208      0.001689
      2.31912      1.61539      7.46499         0.001572      0.000184      0.003718
      3.82899      3.93496      6.27033         0.000194      0.004669     -0.002031
      2.96151      4.19007      0.29285         0.005616      0.001003     -0.000838
      2.80861      0.77526      4.26153        -0.004976     -0.000775     -0.005862
      1.02588      5.61462     10.98656        -0.001278     -0.001744     -0.000505
      0.81484      7.24637      7.47199        -0.000592     -0.001875     -0.000434
      3.77071      5.73983      5.13154         0.005437     -0.000710      0.001877
      3.84448      5.91335      1.29332         0.008560      0.000163     -0.003245
      0.69324      7.38936      3.48890        -0.006937      0.001540      0.001282
     -2.01250      7.35115     13.23992        -0.006428      0.000803      0.001415
     -1.58272      3.30731     12.55901        -0.001056     -0.003487     -0.001620
      1.16262      1.39135     10.72782         0.000721      0.001753      0.004295
     -1.32927      3.65614      9.03561        -0.001398      0.002108      0.006800
      4.08602      1.12895      6.09454         0.004393     -0.003219     -0.001293
     -1.80691      6.95587      9.33998        -0.005339     -0.002349      0.000613
      3.76466      1.48064      0.81791         0.009970      0.005351      0.006758
 -----------------------------------------------------------------------------------
    total drift:                               -0.005900      0.004101      0.019126
```

The levels, in eV, are:

```
on the mesh  k = 0.0000 0.3333 0.5000  spin 2  highest filled 1.2874  lowest empty 3.2346
on the mesh  k = 0.0000 0.3333 0.0000  spin 2  highest filled 1.2831  lowest empty 3.2194
```

The gap is 3.2194 − 1.2874 = 1.9320 eV.

Step 4:

```
point 1
DAV:  25    -0.669903142578E+03   -0.23969E-06   -0.18028E-06  6976   0.112E-02
   1 F= -.66990314E+03 E0= -.66990314E+03  d E =-.104633E-51  mag=     0.0000
  in kB     -26.90864   -27.07668  -113.83006    -2.29950     2.88310    -1.81492
  largest force 932.5 meV/Å
point 2
DAV:  15    -0.670182864562E+03    0.15671E-05   -0.71988E-06 10352   0.206E-02
   1 F= -.67018286E+03 E0= -.67018286E+03  d E =-.467305E-92  mag=    -0.0000
  in kB      -2.93332    -3.56025   -81.30573    -0.26075     0.39886    -0.60884
  largest force 80.2 meV/Å
point 3
DAV:  15    -0.670224067689E+03   -0.70049E-06   -0.45754E-06  9656   0.129E-02
   1 F= -.67022407E+03 E0= -.67022407E+03  d E =-.401980E-93  mag=    -0.0000
  in kB      -0.86193    -1.38760   -74.38151     0.11822    -0.10916    -0.41945
  largest force 131.6 meV/Å
point 4
DAV:  15    -0.670251339577E+03   -0.47170E-07   -0.13700E-06  6720   0.137E-02
   1 F= -.67025134E+03 E0= -.67025134E+03  d E =-.237105E-90  mag=    -0.0000
  in kB       0.38675    -0.78521   -69.71388    -0.52121     0.03601    -0.10293
  largest force 360.7 meV/Å
point 5
DAV:  15    -0.670280991091E+03   -0.14230E-05   -0.21972E-06  7296   0.124E-02
   1 F= -.67028099E+03 E0= -.67028099E+03  d E =-.349545E-75  mag=    -0.0000
  in kB      -0.69557     0.57324   -66.95806    -0.12655    -1.31156    -0.49845
  largest force 379.8 meV/Å
point 6
DAV:  16    -0.670256273203E+03   -0.17471E-05   -0.12124E-05 12848   0.222E-02
   1 F= -.67025627E+03 E0= -.67025627E+03  d E =-.131842E-67  mag=     0.0000
  in kB      -6.92603    -5.34129   -68.96795     1.47103     0.75717     1.03488
  largest force 580.5 meV/Å
point 7
DAV:  16    -0.670302226789E+03   -0.16414E-05   -0.62149E-06 10552   0.160E-02
   1 F= -.67030223E+03 E0= -.67030223E+03  d E =-.467293E-62  mag=    -0.0000
  in kB      -2.34414    -1.08791   -66.72177     0.55385    -1.22047     0.69307
  largest force 445.9 meV/Å
point 8
DAV:  12    -0.670315396103E+03   -0.10706E-05   -0.32061E-06  8712   0.133E-02
   1 F= -.67031540E+03 E0= -.67031540E+03  d E =-.153329E-63  mag=    -0.0000
  in kB      -2.48802    -2.30485   -66.76195     0.37729    -0.49836     0.60735
  largest force 64.6 meV/Å
point 9
DAV:  12    -0.670330033173E+03    0.24546E-06   -0.63263E-06 11224   0.176E-02
   1 F= -.67033003E+03 E0= -.67033003E+03  d E =-.523065E-64  mag=     0.0000
  in kB      -2.52819    -2.72360   -66.20669     0.17678    -0.24484     0.65511
  largest force 179.8 meV/Å
point 10
DAV:  18    -0.670348520794E+03   -0.78194E-06   -0.66650E-07  6792   0.621E-03
   1 F= -.67034852E+03 E0= -.67034852E+03  d E =-.634979E-63  mag=     0.0000
  in kB      -2.69940    -3.17650   -64.97859     0.13199    -0.09022     0.63103
  largest force 250.0 meV/Å
point 11
DAV:  17    -0.670367633943E+03    0.61854E-06   -0.68259E-07  6648   0.686E-03
   1 F= -.67036763E+03 E0= -.67036763E+03  d E =-.157006E-61  mag=     0.0000
  in kB      -2.68071    -2.56735   -62.83841     0.03413    -0.09966     0.79722
  largest force 92.7 meV/Å
point 12
DAV:  13    -0.670379178223E+03    0.14620E-05   -0.75316E-06 12368   0.232E-02
   1 F= -.67037918E+03 E0= -.67037918E+03  d E =-.254669E-58  mag=    -0.0000
  in kB      -2.14285    -1.27303   -59.51204    -0.05026    -0.43793     0.78518
  largest force 198.9 meV/Å
point 13
DAV:  17    -0.670378483841E+03    0.76893E-06   -0.22428E-06  7040   0.118E-02
   1 F= -.67037848E+03 E0= -.67037848E+03  d E =-.573642E-72  mag=     0.0000
  in kB      -2.78251    -2.49049   -57.73146    -0.31360     0.05766     0.99770
  largest force 201.1 meV/Å
point 14
DAV:  12    -0.670385796256E+03   -0.13327E-05   -0.28287E-06  8536   0.142E-02
   1 F= -.67038580E+03 E0= -.67038580E+03  d E =-.237061E-65  mag=    -0.0000
  in kB      -1.93043    -1.86056   -58.15147     0.30428    -0.45911     0.92491
  largest force 147.9 meV/Å
point 15
DAV:  13    -0.670387162896E+03    0.66946E-07   -0.47472E-06 10808   0.221E-02
   1 F= -.67038716E+03 E0= -.67038716E+03  d E =-.744666E-59  mag=     0.0000
  in kB      -3.14066    -3.32467   -58.66308    -0.06761     0.34264     1.57761
  largest force 427.6 meV/Å
point 16
DAV:  12    -0.670388739416E+03    0.14751E-05   -0.17435E-06  7864   0.115E-02
   1 F= -.67038874E+03 E0= -.67038874E+03  d E =-.714709E-64  mag=    -0.0000
  in kB      -2.17569    -1.90945   -57.78980     0.05748    -0.29912     1.16331
  largest force 54.9 meV/Å
point 17
DAV:  26    -0.670388742280E+03   -0.21159E-06   -0.97124E-07  6784   0.823E-03
   1 F= -.67038874E+03 E0= -.67038874E+03  d E =-.320708E-86  mag=    -0.0000
  in kB      -2.22528    -1.94960   -57.82965     0.05921    -0.30767     1.14608
  largest force 52.8 meV/Å
point 18
DAV:  12    -0.670393348934E+03   -0.16785E-05   -0.28909E-06  8328   0.190E-02
   1 F= -.67039335E+03 E0= -.67039335E+03  d E =-.329259E-63  mag=     0.0000
  in kB      -2.42059    -2.47521   -57.14598     0.24004    -0.19068    -0.09453
  largest force 38.7 meV/Å
point 19
DAV:  13    -0.670394297365E+03   -0.53397E-06   -0.16344E-06  7264   0.989E-03
   1 F= -.67039430E+03 E0= -.67039430E+03  d E =-.308885E-64  mag=     0.0000
  in kB      -2.38037    -2.19589   -56.78262    -0.06022    -0.09407    -0.20750
  largest force 55.9 meV/Å
```

The last point's cell, positions and forces are:

```
  volume of cell :      607.56
      direct lattice vectors                 reciprocal lattice vectors
     5.491210460 -0.040402797 -0.313018113     0.184507033  0.009526191  0.040834900
    -0.455219716  7.787188341  0.240211015     0.001166590  0.128364050  0.003896658
    -3.162124548 -0.407870464 14.382786851     0.003996014 -0.001936522  0.070351181

 POSITION                                       TOTAL-FORCE (eV/Angst)
 -----------------------------------------------------------------------------------
      2.10233     -0.25695     10.21911         0.010267     -0.002953      0.004592
      2.70550      2.59128     10.85654        -0.003567      0.007354     -0.002174
      1.95290      0.96381     13.01133         0.000207      0.004261     -0.009711
     -0.60791      0.79342      8.71526        -0.000932     -0.000154     -0.004174
     -0.81557      7.53598      5.90624        -0.004962      0.002862     -0.003973
     -1.09361      7.02475     11.61366         0.001142      0.002023      0.001305
     -0.43480      3.77070     11.33339         0.001694      0.004115      0.015069
      0.18373      2.76572      3.66086         0.022080      0.014882      0.005937
      2.53359      7.03946      7.35222        -0.001369      0.004447     -0.007218
      0.58061      4.68959      6.35597         0.001891     -0.019738      0.013127
      0.17600      0.12244      1.46825        -0.005021     -0.003447     -0.005415
      1.10120      3.26127      3.04873        -0.021401     -0.008877     -0.011349
      2.39176      5.07041      9.64975        -0.003378      0.000188     -0.000030
      2.56339      7.37143      0.42621         0.007053      0.006127     -0.012411
      2.09932      5.62266     13.12336        -0.002884     -0.006131     -0.007399
     -0.58219      5.68734      9.09846         0.002733      0.001878     -0.006045
     -0.74822      1.45582     13.18717         0.005304     -0.003667     -0.009236
      0.62181      3.60256      6.88048        -0.005045      0.012646     -0.013290
      1.57593      5.85548      4.14029         0.002682     -0.005225     -0.004905
      4.25524      5.64709      3.10445        -0.003561     -0.010003      0.011139
      2.12329      1.66894      7.92646         0.001193      0.011136      0.010641
      3.39236      3.99634      6.54195        -0.003787     -0.001863     -0.017911
      3.39829      4.12243     -0.01682         0.002524     -0.003248      0.001963
      2.30657      0.81763      4.64441        -0.001627     -0.002033     -0.000145
      0.77981      5.56981     11.23183         0.001562      0.005374     -0.001781
      0.43056      7.22845      7.76633        -0.004567     -0.011351      0.000554
      3.34218      5.75740      5.30805        -0.003345      0.005202      0.002578
      4.22992      5.91699      0.84845        -0.008978     -0.001188      0.000704
      0.16188      7.46947      3.85193        -0.004089     -0.005491      0.009131
     -2.23932      7.36718     13.49248         0.001393      0.003586      0.002479
     -1.75061      3.33440     12.94625        -0.033720     -0.030708      0.032358
      0.93685      1.38002     11.05056         0.003700      0.001681      0.007575
     -1.70157      3.64430      9.40323         0.003620      0.004746     -0.005233
      3.71630      1.16144      6.32439         0.011756     -0.003627      0.007776
     -2.12681      6.96112      9.73546         0.005983     -0.003847      0.008462
      4.06704      1.38524      0.51970         0.025451      0.031042     -0.012985
 -----------------------------------------------------------------------------------
    total drift:                                0.000214      0.002787     -0.026919
```

The levels, in eV, are:

```
on the mesh  k = 0.0000 0.0000 0.5000  spin 1  highest filled 0.9269  lowest empty 3.0880
on the mesh  k = 0.0000 0.3333 0.0000  spin 2  highest filled 0.9156  lowest empty 2.9461
```

The gap is 2.9461 − 0.9269 = 2.0192 eV.

The table follows the longest of each kind of bond that the unstrained crystal has, which are the contacts within 1.2 times an atom's nearest distance and under 1 Å longer than the sum of the covalent radii, or else under 1.1 times that sum, counting only a cation's distances to anions. Together, the steps are:

| strain (%) | stress (GPa) | energy (meV/atom) | volume (Å³/atom) | space group | gap on the mesh (eV) | cell's moment (μB) | largest atom's moment (μB) | longest Bi–F (Å) | longest Bi–O (Å) | longest Cd–F (Å) | longest Cd–O (Å) | longest Pb–O (Å) |
| --- | --- | --- | --- | --- | --- | --- | --- | --- | --- | --- | --- | --- |
| 0.00 | -0.018 | 0.00 | 15.145 | P1 | 1.831 | 0.00 | 0.58 | 2.364 | 2.448 | 2.525 | 2.516 | 2.254 |
| 4.00 | 2.617 | 4.89 | 15.434 | P1 | 1.877 | 0.00 | 0.59 | 2.372 | 2.409 | 2.461 | 2.545 | 2.263 |
| 8.17 | 5.106 | 19.90 | 15.739 | P1 | 1.925 | 0.00 | 0.59 | 2.391 | 2.384 | 2.422 | 2.659 | 2.279 |
| 12.52 | 6.241 | 42.78 | 16.162 | P1 | 1.932 | 0.00 | 0.60 | 2.451 | 2.398 | 2.547 | 3.151 | 2.344 |
| 17.09 | 5.448 | 65.15 | 16.877 | P1 | 2.019 | 0.00 | 0.59 | 2.471 | 2.430 | 4.229 | 4.185 | 2.866 |

At step 4 the atoms were still moving when the relaxation stopped, with a force of 56 meV/Å, so that row is no relaxed state. In the relaxed steps the other five stresses stay within 0.047 GPa of the unstrained cell's. The first step's rise in stress over its strain is 65.9 GPa, where the elastic tensor, calculated separately, gives 64.8 for a very small one. The work of a step is the mean of stress times volume at its two ends, times its logarithmic strain, summed over the components. Up to step 3 that comes to 42.1 meV per atom, against a rise in energy of 42.8.

The stress was at its highest in the last relaxed step, and the next step did not settle, so that stress, 6.24 GPa at a strain of 12.5%, is only a lower bound on this path's strength.

### The shear on (0 0 −1) along [1 0 0]

In Cartesian axes the plane's normal is (0.00, 0.00, -1.00), and the side that it faces slides along (1.00, 0.00, 0.00). Each step adds a strain of 5.3% to the last cell.

Step 1:

```
point 1
DAV:  21    -0.672446521933E+03    0.15191E-05   -0.12728E-05 13896   0.286E-02
   1 F= -.67244652E+03 E0= -.67244652E+03  d E =-.236239E-23  mag=    -0.0000
  in kB      -4.95931    -6.40866     4.16039    -2.06727     0.85751    32.28209
  largest force 1261.4 meV/Å
point 2
DAV:  15    -0.672603848697E+03   -0.26176E-06   -0.12524E-05 13624   0.250E-02
   1 F= -.67260385E+03 E0= -.67260385E+03  d E =-.473541E-20  mag=    -0.0000
  in kB      -2.96381    -3.26159    -1.23177    -1.08345     1.29498    14.14531
  largest force 924.2 meV/Å
point 3
DAV:  10    -0.672602971102E+03   -0.14847E-05   -0.15974E-05 14152   0.320E-02
   1 F= -.67260297E+03 E0= -.67260297E+03  d E =-.490836E-28  mag=    -0.0000
  in kB       0.27790    -0.39848    -1.92728     1.87452    -1.03192     9.55719
  largest force 1171.8 meV/Å
point 4
DAV:  11    -0.672570238951E+03   -0.14383E-05   -0.96867E-06 11504   0.146E-02
   1 F= -.67257024E+03 E0= -.67257024E+03  d E =-.344159E-49  mag=    -0.0000
  in kB      -7.48128    -4.53376    -2.20713    -3.31152     0.58485    13.16036
  largest force 2089.6 meV/Å
point 5
DAV:  12    -0.672616410163E+03   -0.11498E-05   -0.58644E-06 10808   0.157E-02
   1 F= -.67261641E+03 E0= -.67261641E+03  d E =-.597825E-19  mag=     0.0000
  in kB      -2.85259    -2.68859    -2.46139     0.29281    -0.39301    14.59531
  largest force 100.0 meV/Å
point 6
DAV:  11    -0.672618653557E+03    0.33649E-06   -0.15166E-06  7968   0.917E-03
   1 F= -.67261865E+03 E0= -.67261865E+03  d E =-.276740E-18  mag=     0.0000
  in kB      -2.52552    -2.52307    -2.20440     0.01707    -0.12601    13.48212
  largest force 58.4 meV/Å
point 7
DAV:  10    -0.672618762980E+03   -0.96278E-06   -0.17059E-05 15072   0.193E-02
   1 F= -.67261876E+03 E0= -.67261876E+03  d E =-.375848E-20  mag=     0.0000
  in kB      -2.44831    -2.35471    -2.11156     0.08669    -0.08447    12.94226
  largest force 49.7 meV/Å
point 8
DAV:   8    -0.672619248679E+03    0.17999E-05   -0.84927E-06 11488   0.237E-02
   1 F= -.67261925E+03 E0= -.67261925E+03  d E =-.439687E-19  mag=     0.0000
  in kB      -2.51001    -2.21940    -2.11867     0.00250    -0.14927    13.09752
  largest force 68.0 meV/Å
point 9
DAV:  11    -0.672618094064E+03   -0.75721E-07   -0.31427E-06  8872   0.115E-02
   1 F= -.67261809E+03 E0= -.67261809E+03  d E =-.203168E-53  mag=     0.0000
  in kB      -3.42608    -2.97124    -2.89797    -0.20097    -0.05641    13.23907
  largest force 176.6 meV/Å
point 10
DAV:  10    -0.672619406644E+03    0.33830E-06   -0.44434E-06 10096   0.126E-02
   1 F= -.67261941E+03 E0= -.67261941E+03  d E =-.229146E-18  mag=    -0.0000
  in kB      -2.98356    -2.60487    -2.63900     0.02156    -0.11325    13.19899
  largest force 44.0 meV/Å
point 11
DAV:   8    -0.672619606660E+03    0.67703E-07   -0.14072E-06  8272   0.941E-03
   1 F= -.67261961E+03 E0= -.67261961E+03  d E =-.171976E-18  mag=     0.0000
  in kB      -2.78460    -2.59284    -2.55454    -0.00130    -0.08219    13.18389
  largest force 87.5 meV/Å
point 12
DAV:   8    -0.672619801545E+03   -0.10292E-05   -0.31769E-06 10240   0.123E-02
   1 F= -.67261980E+03 E0= -.67261980E+03  d E =-.665289E-19  mag=     0.0000
  in kB      -2.51260    -2.35848    -2.32717    -0.01327    -0.10418    13.06709
  largest force 103.5 meV/Å
point 13
DAV:   9    -0.672619804188E+03    0.40007E-06   -0.65919E-06 11440   0.102E-02
   1 F= -.67261980E+03 E0= -.67261980E+03  d E =-.189172E-19  mag=     0.0000
  in kB      -2.52008    -2.37861    -2.32997     0.02112    -0.07364    12.99373
  largest force 95.7 meV/Å
point 14
DAV:   7    -0.672619819548E+03   -0.13774E-05   -0.97183E-06 12064   0.207E-02
   1 F= -.67261982E+03 E0= -.67261982E+03  d E =-.441843E-20  mag=     0.0000
  in kB      -2.33237    -2.33111    -2.35315     0.26623    -0.18938    12.84323
  largest force 80.9 meV/Å
point 15
DAV:   8    -0.672619875149E+03   -0.11553E-06   -0.20250E-06  9224   0.108E-02
   1 F= -.67261988E+03 E0= -.67261988E+03  d E =-.135831E-19  mag=     0.0000
  in kB      -2.51398    -2.38475    -2.39657     0.17265    -0.15149    13.04035
  largest force 43.0 meV/Å
point 16
DAV:  10    -0.672618578052E+03    0.73107E-06   -0.93717E-06 12272   0.132E-02
   1 F= -.67261858E+03 E0= -.67261858E+03  d E =-.108689E-53  mag=    -0.0000
  in kB      -3.31971    -2.72178    -2.68903    -0.21351     0.03809    13.69372
  largest force 198.2 meV/Å
point 17
DAV:  10    -0.672619915000E+03    0.59613E-06   -0.51535E-06 11056   0.101E-02
   1 F= -.67261991E+03 E0= -.67261991E+03  d E =-.301270E-19  mag=     0.0000
  in kB      -2.55338    -2.37617    -2.38252     0.10365    -0.13879    13.10621
  largest force 6.4 meV/Å
```

The last point's cell, positions and forces are:

```
  volume of cell :      546.41
      direct lattice vectors                 reciprocal lattice vectors
     5.605211754 -0.013298168  0.002041961     0.178410548  0.009157279  0.045482912
    -0.414919070  7.981366880  0.020630464     0.000294453  0.125287357  0.007649355
    -3.075383038 -0.738376208 12.212109374    -0.000030329 -0.000213185  0.081865408

 POSITION                                       TOTAL-FORCE (eV/Angst)
 -----------------------------------------------------------------------------------
      2.06609     -0.42061      8.78354         0.001041     -0.000277      0.000263
      2.63701      2.57354      9.53102         0.000385     -0.000729      0.001300
      1.74237      0.80504     11.44423        -0.000297      0.000074      0.002545
     -0.59261      0.60845      7.43603         0.001045      0.000130      0.000785
     -0.33915      7.52590      4.67805        -0.000059      0.000470     -0.001442
     -1.14870      7.04085      9.96355        -0.000081      0.000530      0.003550
     -0.62785      3.75235      9.81046        -0.000892     -0.000029      0.002894
      0.50851      2.56202      3.14404        -0.002767     -0.001303      0.002114
      2.86388      7.07143      6.00189        -0.000009     -0.000104     -0.000803
      1.08084      4.68136      5.17704         0.001610      0.003588     -0.000919
     -0.19114      0.19107      1.39619         0.001251      0.000375     -0.000263
      1.40910      3.19978      2.64996        -0.004685     -0.004343      0.000745
      2.46452      5.06033      8.18372         0.000779      0.000060      0.000279
      2.20192      7.70854      0.84413         0.000681      0.000749      0.000493
      2.09205      5.55152     11.37021         0.000560      0.000694      0.002266
     -0.52391      5.62081      7.51487        -0.000672     -0.000669      0.001253
     -1.03926      1.28491     11.65141        -0.001198     -0.000272      0.001280
      0.97378      3.64618      5.78946         0.000010      0.001686     -0.000919
      2.55743      5.84328      2.96045         0.000104      0.000003     -0.002396
     -0.34799      5.37154      2.61301         0.000087     -0.000178     -0.001293
      2.30158      1.54153      6.70348         0.001347     -0.000030     -0.000590
      3.80301      3.70038      5.29711         0.000070      0.000188     -0.000072
      3.18004      4.24839      0.27946         0.000669      0.000201      0.001116
      2.90986      0.76250      3.46996        -0.000479      0.000318     -0.001687
      0.71595      5.50448      9.61932         0.000546     -0.000600     -0.002012
      0.76559      7.30337      6.56683         0.000629     -0.000308      0.001176
      4.05587      5.65909      4.55991         0.001112     -0.000070      0.001322
      3.86018      6.16763      1.05785         0.000273      0.001060     -0.000296
      0.88243      7.30461      2.83829        -0.000053      0.000684      0.001379
     -2.11858     -0.58879     11.66784        -0.000876      0.000122     -0.001791
     -1.96331      3.23006     11.39069        -0.001255     -0.001623     -0.004679
      0.89719      1.29412      9.54970        -0.000421      0.000189     -0.002076
     -1.75643      3.50826      7.90387        -0.001949      0.000957     -0.000104
      4.16828      1.00150      5.35362         0.000936     -0.001385      0.000590
     -2.07335      6.88743      8.09837         0.000218     -0.000555     -0.002172
      3.70754      1.55730      1.09175         0.002342      0.000395     -0.001834
 -----------------------------------------------------------------------------------
    total drift:                               -0.009881      0.004469      0.000270
```

The levels, in eV, are:

```
on the mesh  k = 0.0000 0.0000 0.5000  spin 2  highest filled 1.8476  lowest empty 3.7076
on the mesh  k = 0.0000 0.3333 0.5000  spin 2  highest filled 1.8099  lowest empty 3.7055
```

The gap is 3.7055 − 1.8476 = 1.8579 eV.

Step 2:

```
point 1
DAV:  21    -0.672088666097E+03    0.15710E-05   -0.12353E-05 13640   0.284E-02
   1 F= -.67208867E+03 E0= -.67208867E+03  d E =-.906168E-55  mag=     0.0000
  in kB      -3.96377    -5.49039     6.41833    -1.90178     1.19396    45.27254
  largest force 1380.8 meV/Å
point 2
DAV:  16    -0.672267849417E+03   -0.12839E-05   -0.11197E-05 12416   0.208E-02
   1 F= -.67226785E+03 E0= -.67226785E+03  d E =-.196655E-47  mag=    -0.0000
  in kB      -2.64220    -2.78526    -0.35459     0.05505     0.70720    24.52309
  largest force 189.7 meV/Å
point 3
DAV:  14    -0.672267218654E+03   -0.15583E-05   -0.75022E-06 11912   0.287E-02
   1 F= -.67226722E+03 E0= -.67226722E+03  d E =-.338933E-48  mag=     0.0000
  in kB      -1.25094    -1.91537    -1.88914     0.42679    -0.50801    23.00656
  largest force 218.3 meV/Å
point 4
DAV:  12    -0.672279557687E+03    0.59042E-06   -0.25344E-06  9536   0.141E-02
   1 F= -.67227956E+03 E0= -.67227956E+03  d E =-.135976E-37  mag=     0.0000
  in kB      -2.54243    -2.17153    -2.18853     0.24386    -0.39885    24.00184
  largest force 46.6 meV/Å
point 5
DAV:  11    -0.672279190472E+03   -0.39598E-06   -0.33435E-06  9776   0.102E-02
   1 F= -.67227919E+03 E0= -.67227919E+03  d E =-.147403E-35  mag=    -0.0000
  in kB      -2.88704    -2.61308    -2.51917    -0.20917     0.29609    24.02431
  largest force 308.2 meV/Å
point 6
DAV:  10    -0.672280140885E+03    0.57556E-06   -0.55992E-06 10248   0.133E-02
   1 F= -.67228014E+03 E0= -.67228014E+03  d E =-.120347E-34  mag=     0.0000
  in kB      -2.28469    -2.27517    -2.08870     0.26257    -0.13925    23.64985
  largest force 89.3 meV/Å
point 7
DAV:  10    -0.672280301059E+03   -0.12506E-06   -0.29791E-06  8424   0.120E-02
   1 F= -.67228030E+03 E0= -.67228030E+03  d E =-.120129E-34  mag=     0.0000
  in kB      -2.69954    -2.51518    -2.50482     0.05308     0.05075    23.51578
  largest force 104.2 meV/Å
point 8
DAV:   9    -0.672280274267E+03   -0.18580E-06   -0.37061E-06  9480   0.894E-03
   1 F= -.67228027E+03 E0= -.67228027E+03  d E =-.108812E-34  mag=    -0.0000
  in kB      -2.56273    -2.37813    -2.48770     0.17350    -0.21037    23.28259
  largest force 14.6 meV/Å
point 9
DAV:   9    -0.672280438038E+03    0.14494E-05   -0.11418E-05 13400   0.178E-02
   1 F= -.67228044E+03 E0= -.67228044E+03  d E =-.123666E-34  mag=    -0.0000
  in kB      -2.65147    -2.45745    -2.46484     0.10105    -0.10758    23.47864
  largest force 23.7 meV/Å
point 10
DAV:  11    -0.672276730724E+03   -0.14831E-05   -0.12339E-05 13904   0.171E-02
   1 F= -.67227673E+03 E0= -.67227673E+03  d E =-.553262E-35  mag=    -0.0000
  in kB      -2.67669    -2.25748    -2.00931    -0.19778     0.20676    24.45584
  largest force 294.8 meV/Å
point 11
DAV:  11    -0.672280427633E+03   -0.42752E-06   -0.73713E-06 10744   0.138E-02
   1 F= -.67228043E+03 E0= -.67228043E+03  d E =-.123743E-34  mag=    -0.0000
  in kB      -2.35506    -2.21407    -2.19216     0.17091    -0.16782    23.52741
  largest force 12.8 meV/Å
```

The last point's cell, positions and forces are:

```
  volume of cell :      548.36
      direct lattice vectors                 reciprocal lattice vectors
     5.597929639 -0.029343185  0.001976177     0.178667558  0.009429450  0.054788863
    -0.438782644  7.996961771  0.054559842     0.000652893  0.125034741  0.007119381
    -3.719764000 -0.677905177 12.246894457    -0.000031739 -0.000558551  0.081612796

 POSITION                                       TOTAL-FORCE (eV/Angst)
 -----------------------------------------------------------------------------------
      1.61102     -0.36971      8.81299        -0.000603     -0.000511      0.000950
      2.08065      2.62839      9.53339        -0.001675      0.001366     -0.003450
      1.21256      0.87991     11.50295         0.003497      0.004551      0.001883
     -1.01291      0.65170      7.48184        -0.001414     -0.000166      0.000863
     -0.68630      7.60517      4.73604         0.000264     -0.000258      0.001761
     -1.66894      7.06681     10.03741         0.000829     -0.000161     -0.000592
     -1.14520      3.76605      9.84309        -0.001416     -0.000144     -0.000541
      0.41592      2.60020      3.20223        -0.007864     -0.003328      0.005446
      2.45467      7.12733      6.02828        -0.001271      0.001220      0.000608
      0.71786      4.75113      5.26489        -0.000573     -0.001400      0.000152
     -0.15799      0.15961      1.38095         0.000538     -0.002360     -0.000689
      1.28808      3.20476      2.62438         0.007854      0.004976     -0.008785
      1.97126      5.11834      8.21392        -0.000197      0.000312     -0.000790
      2.23503      7.71059      0.84233         0.000234     -0.000407     -0.000345
      1.48884      5.58952     11.44162        -0.000425     -0.000369     -0.000058
     -0.99343      5.67656      7.56458        -0.000707     -0.000304     -0.000553
     -1.59065      1.31671     11.64162         0.003213     -0.002199     -0.004053
      0.58772      3.71144      5.86512         0.000791      0.001474      0.002581
      2.34792      5.85939      2.94409        -0.000891     -0.001945      0.000204
     -0.54997      5.38717      2.76276        -0.000888      0.000472      0.005704
      1.89735      1.56562      6.65999        -0.003545      0.001646      0.001436
      3.41825      3.73548      5.32701        -0.002082      0.002977     -0.000016
      3.24635      4.20842      0.31085        -0.000557     -0.002513     -0.001867
      2.71340      0.78517      3.42033         0.002776     -0.002596     -0.001342
      0.20416      5.52906      9.64603        -0.001230      0.000441      0.001324
      0.34528      7.36377      6.65207        -0.001031     -0.000727     -0.000298
      3.73317      5.70360      4.63664         0.001603     -0.000727     -0.001358
      3.82330      6.15539      1.07899        -0.000788     -0.000135     -0.000713
      0.69023      7.30132      2.98212         0.000300     -0.000223     -0.000561
     -2.68596     -0.55964     11.69085         0.000798     -0.000612      0.000322
     -2.51300      3.25460     11.40784         0.001677      0.002050      0.003221
      0.36176      1.31723      9.59537         0.000160     -0.002606     -0.002139
     -2.26620      3.55725      7.93040         0.001230      0.000054      0.002231
      3.81794      1.04056      5.37939         0.002246      0.001418     -0.001434
     -2.54077      6.94817      8.15417         0.001297     -0.000282     -0.000050
      3.75436      1.52696      1.08619        -0.002149      0.001013      0.000948
 -----------------------------------------------------------------------------------
    total drift:                                0.001674     -0.000891      0.002019
```

The levels, in eV, are:

```
on the mesh  k = 0.0000 0.0000 0.5000  spin 1  highest filled 1.8301  lowest empty 3.6955
on the mesh  k = 0.0000 0.3333 0.5000  spin 1  highest filled 1.8012  lowest empty 3.6802
```

The gap is 3.6802 − 1.8301 = 1.8501 eV.

Step 3:

```
point 1
DAV:  21    -0.671556237128E+03    0.13795E-05   -0.77043E-06 11576   0.205E-02
   1 F= -.67155624E+03 E0= -.67155624E+03  d E =-.424588E-36  mag=    -0.0000
  in kB      -3.07651    -4.64683     8.08646    -1.84253     1.69278    55.72428
  largest force 1555.5 meV/Å
point 2
DAV:  16    -0.671777754674E+03    0.32714E-06   -0.16923E-06  7392   0.138E-02
   1 F= -.67177775E+03 E0= -.67177775E+03  d E =-.312944E-29  mag=     0.0000
  in kB      -1.80961    -2.29770     0.47742     0.11819     0.56407    34.19831
  largest force 107.5 meV/Å
point 3
DAV:  15    -0.671805044591E+03   -0.34957E-06   -0.30813E-06  7776   0.125E-02
   1 F= -.67180504E+03 E0= -.67180504E+03  d E =-.284530E-43  mag=     0.0000
  in kB      -4.20146    -3.48342    -3.23115    -0.17532     0.80031    28.89718
  largest force 615.2 meV/Å
point 4
DAV:  12    -0.671802650806E+03   -0.12306E-05   -0.49861E-06 10472   0.153E-02
   1 F= -.67180265E+03 E0= -.67180265E+03  d E =-.708087E-54  mag=    -0.0000
  in kB      -1.80406    -2.01522    -3.24259     1.24666    -0.73600    25.52744
  largest force 670.0 meV/Å
point 5
DAV:  11    -0.671807676063E+03   -0.21508E-06   -0.67735E-06 11200   0.155E-02
   1 F= -.67180768E+03 E0= -.67180768E+03  d E =-.165876E-49  mag=    -0.0000
  in kB      -2.40572    -2.39551    -2.62175     0.18006    -0.26498    27.77672
  largest force 95.8 meV/Å
point 6
DAV:  11    -0.671810864910E+03   -0.44782E-06   -0.35735E-06 10224   0.126E-02
   1 F= -.67181086E+03 E0= -.67181086E+03  d E =-.282402E-50  mag=     0.0000
  in kB      -2.07163    -2.40802    -1.70862     0.19729    -0.05608    28.22299
  largest force 69.4 meV/Å
point 7
DAV:  11    -0.671807071336E+03   -0.10046E-05   -0.39933E-06 10312   0.130E-02
   1 F= -.67180707E+03 E0= -.67180707E+03  d E =-.228878E-50  mag=    -0.0000
  in kB      -3.76482    -2.97026    -2.31538    -0.74708     0.76895    29.13819
  largest force 857.0 meV/Å
point 8
DAV:  10    -0.671812505235E+03   -0.41405E-06   -0.66708E-06 10840   0.194E-02
   1 F= -.67181251E+03 E0= -.67181251E+03  d E =-.447264E-52  mag=     0.0000
  in kB      -2.38230    -2.22575    -1.99110     0.24832    -0.17455    27.71520
  largest force 89.3 meV/Å
point 9
DAV:   9    -0.671813403656E+03   -0.13774E-05   -0.11757E-05 11608   0.167E-02
   1 F= -.67181340E+03 E0= -.67181340E+03  d E =-.202676E-52  mag=    -0.0000
  in kB      -2.81003    -2.40465    -2.66866     0.12706    -0.08897    27.36108
  largest force 83.6 meV/Å
point 10
DAV:  10    -0.671813331501E+03   -0.11247E-05   -0.49868E-06  9816   0.108E-02
   1 F= -.67181333E+03 E0= -.67181333E+03  d E =-.523956E-50  mag=    -0.0000
  in kB      -3.31919    -2.66521    -3.24614    -0.22310     0.19179    27.39397
  largest force 399.9 meV/Å
point 11
DAV:   8    -0.671813851414E+03   -0.10784E-06   -0.14944E-05 12192   0.247E-02
   1 F= -.67181385E+03 E0= -.67181385E+03  d E =-.159835E-51  mag=    -0.0000
  in kB      -2.82686    -2.57413    -2.65203     0.10869    -0.06863    27.42807
  largest force 69.4 meV/Å
point 12
DAV:   8    -0.671813907161E+03    0.16816E-05   -0.65725E-06 11072   0.276E-02
   1 F= -.67181391E+03 E0= -.67181391E+03  d E =-.231943E-49  mag=    -0.0000
  in kB      -2.43917    -2.29532    -2.12863     0.07234    -0.06876    27.88875
  largest force 105.4 meV/Å
point 13
DAV:   9    -0.671813939221E+03   -0.23533E-06   -0.81744E-06 10952   0.158E-02
   1 F= -.67181394E+03 E0= -.67181394E+03  d E =-.185284E-45  mag=     0.0000
  in kB      -2.67477    -2.41448    -2.33624    -0.00276     0.01172    28.07977
  largest force 202.8 meV/Å
point 14
DAV:  10    -0.671814414850E+03    0.14241E-05   -0.50397E-06 10040   0.129E-02
   1 F= -.67181441E+03 E0= -.67181441E+03  d E =-.106757E-41  mag=     0.0000
  in kB      -2.55387    -2.18748    -2.37970     0.05695     0.00192    27.80754
  largest force 182.7 meV/Å
point 15
DAV:  10    -0.671815638020E+03    0.10089E-05   -0.10185E-05 12984   0.160E-02
   1 F= -.67181564E+03 E0= -.67181564E+03  d E =-.228353E-36  mag=    -0.0000
  in kB      -2.62216    -2.38604    -2.67675     0.12797    -0.05084    27.44137
  largest force 78.9 meV/Å
point 16
DAV:  11    -0.671816340014E+03    0.86204E-06   -0.86327E-06 12400   0.145E-02
   1 F= -.67181634E+03 E0= -.67181634E+03  d E =-.431216E-31  mag=    -0.0000
  in kB      -3.40853    -3.25261    -3.74589    -0.19559     0.44956    27.65393
  largest force 352.0 meV/Å
point 17
DAV:  11    -0.671814358886E+03   -0.40976E-06   -0.55092E-06 10480   0.113E-02
   1 F= -.67181436E+03 E0= -.67181436E+03  d E =-.448310E-34  mag=     0.0000
  in kB      -2.27028    -2.90212    -2.39676     0.58819    -0.28426    25.75544
  largest force 506.1 meV/Å
point 18
DAV:  11    -0.671817548806E+03   -0.44098E-06   -0.43019E-06  9440   0.106E-02
   1 F= -.67181755E+03 E0= -.67181755E+03  d E =-.102970E-33  mag=    -0.0000
  in kB      -2.75880    -2.45503    -2.57517     0.09109    -0.16727    27.19153
  largest force 91.1 meV/Å
```

The last point's cell, positions and forces are:

```
  volume of cell :      550.84
      direct lattice vectors                 reciprocal lattice vectors
     5.600959450 -0.045211820  0.001763973     0.178597525  0.009520657  0.064033286
    -0.465073831  8.002840406  0.107268253     0.001006460  0.124929429  0.006318693
    -4.373395529 -0.586125990 12.285140546    -0.000034432 -0.001092194  0.081334784

 POSITION                                       TOTAL-FORCE (eV/Angst)
 -----------------------------------------------------------------------------------
      1.14323     -0.29569      8.84002        -0.001492      0.000327      0.001243
      1.54065      2.70294      9.55925        -0.000223      0.001472     -0.001839
      0.73970      0.97229     11.56275         0.001060      0.000429      0.004662
     -1.48322      0.73716      7.50721        -0.001105      0.000779      0.000831
     -1.09695      7.69660      4.83192        -0.001600      0.000347     -0.000183
     -2.18274      7.12269     10.10014         0.000299     -0.001317     -0.001790
     -1.65118      3.80231      9.87952        -0.000046      0.000067     -0.003924
      0.44437      2.79634      3.22438         0.063627      0.040356     -0.035782
      1.98763      7.20296      6.04868         0.000590     -0.000312     -0.001124
      0.23496      4.71285      5.45186         0.006579      0.032673     -0.033425
     -0.03047      0.10556      1.37382         0.001654      0.001482     -0.003235
      1.24248      3.24487      2.43514        -0.063830     -0.041300      0.050281
      1.46799      5.19746      8.26834         0.001260     -0.001034     -0.001754
      2.41499      7.66726      0.76038         0.003043     -0.002358      0.001729
      0.93954      5.63806     11.51266         0.000228      0.000594      0.000740
     -1.49687      5.76073      7.61309         0.000301     -0.000698     -0.001800
     -2.09140      1.36576     11.63799         0.003488     -0.000162     -0.000324
      0.05442      3.72905      6.12648        -0.007828     -0.035071      0.025927
      2.09095      5.91104      2.95173         0.000100     -0.002243     -0.002217
     -0.80255      5.39989      2.97674        -0.004325      0.000341     -0.001620
      1.46538      1.61347      6.63505        -0.000131     -0.001515     -0.000609
      2.93872      3.78851      5.37668        -0.001500     -0.000576     -0.001446
      3.37609      4.14129      0.34128         0.000330     -0.000234     -0.000077
      2.51023      0.80913      3.33000         0.002589      0.002555     -0.002688
     -0.31060      5.58338      9.69926        -0.000247      0.000477      0.001117
     -0.12201      7.45944      6.76643        -0.001217      0.000077      0.000213
      3.34594      5.75793      4.73144        -0.004833      0.001823      0.004310
      3.89025      6.09468      1.10286         0.002679     -0.001191     -0.002003
      0.43730      7.29865      3.26734        -0.004435      0.001677      0.006637
     -3.19694     -0.51790     11.72521         0.003264      0.001901     -0.000423
     -3.03587      3.28903     11.43966         0.002323     -0.006659      0.000897
     -0.16399      1.36374      9.66172        -0.000292     -0.001354      0.004753
     -2.78925      3.63088      7.97293        -0.000515      0.002593     -0.000740
      3.40491      1.10970      5.38789        -0.003200      0.002520      0.000493
     -3.03849      7.03250      8.21703         0.000515     -0.000415     -0.000134
      3.88889      1.46008      1.07774         0.002889      0.003950     -0.006698
 -----------------------------------------------------------------------------------
    total drift:                               -0.002031     -0.001185      0.000421
```

The levels, in eV, are:

```
on the mesh  k = 0.0000 0.0000 0.5000  spin 1  highest filled 1.7678  lowest empty 3.5878
on the mesh  k = 0.0000 0.3333 0.5000  spin 1  highest filled 1.7509  lowest empty 3.5681
```

The gap is 3.5681 − 1.7678 = 1.8003 eV.

The table follows the longest of each kind of bond that the unstrained crystal has, which are the contacts within 1.2 times an atom's nearest distance and under 1 Å longer than the sum of the covalent radii, or else under 1.1 times that sum, counting only a cation's distances to anions. Together, the steps are:

| strain (%) | stress (GPa) | energy (meV/atom) | volume (Å³/atom) | space group | gap on the mesh (eV) | cell's moment (μB) | largest atom's moment (μB) | longest Bi–F (Å) | longest Bi–O (Å) | longest Cd–F (Å) | longest Cd–O (Å) | longest Pb–O (Å) |
| --- | --- | --- | --- | --- | --- | --- | --- | --- | --- | --- | --- | --- |
| 0.00 | 0.003 | 0.00 | 15.145 | P1 | 1.831 | 0.00 | 0.58 | 2.364 | 2.448 | 2.525 | 2.516 | 2.254 |
| 5.33 | 1.311 | 3.33 | 15.178 | P1 | 1.858 | 0.00 | 0.59 | 2.366 | 2.477 | 2.492 | 2.445 | 2.255 |
| 10.66 | 2.353 | 12.76 | 15.232 | P1 | 1.850 | 0.00 | 0.58 | 2.367 | 2.499 | 2.465 | 2.671 | 2.275 |
| 16.03 | 2.719 | 25.61 | 15.301 | P1 | 1.800 | 0.00 | 0.58 | 2.374 | 2.517 | 2.586 | 3.214 | 2.307 |

At step 3 the atoms were still moving when the relaxation stopped, with a force of 91 meV/Å, so that row is no relaxed state. In the relaxed steps the other five stresses stay within 0.017 GPa of the unstrained cell's. The first step's rise in stress over its strain is 24.5 GPa, where the elastic tensor, calculated separately, gives 25.0 for a very small one. The work of a step is the mean of stress times volume at its two ends, times its logarithmic strain, summed over the components. Up to step 2 that comes to 12.6 meV per atom, against a rise in energy of 12.8.

The stress was at its highest in the last relaxed step, and the next step did not settle, so that stress, 2.35 GPa at a strain of 10.7%, is only a lower bound on this path's strength.

### All the loads

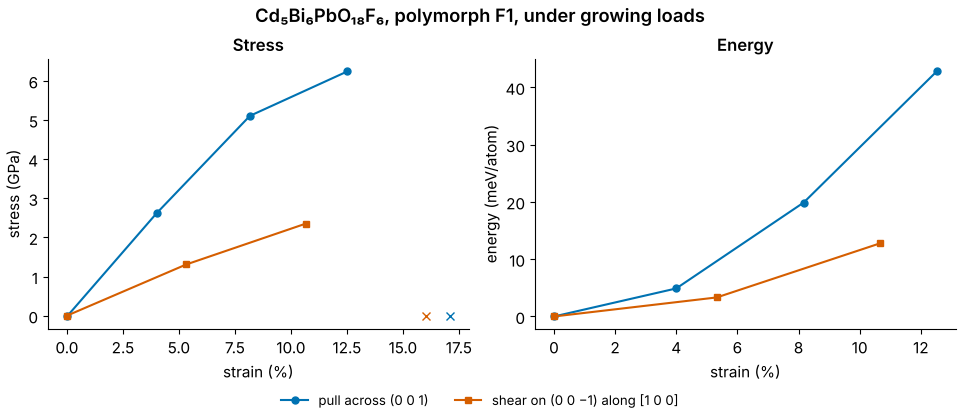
The stress (left) and the energy (right) of polymorph F1 along each load, with the other strains and the atoms relaxed at every step. A curve that ends without a peak gives only a lower bound on its strength. A cross at zero stress marks the strain of a further step, which isn't drawn since its atoms didn't settle.

In the pull across (0 0 1), the atoms were still moving when the last step stopped, with a force of 56 meV/Å. By then the volume had changed by +4.4% in that step, so the structure may have been changing into another. In the shear on (0 0 −1) along [1 0 0], the atoms were still moving when the last step stopped, with a force of 91 meV/Å. These strengths are for a perfect crystal at 0 K, with its symmetry kept, and along these loads alone. The weakest direction may be another, and vibrations and flaws would lower them all. Their ranges come from the steps' size alone, and leave out the k-mesh and the functional's error.
